# Simulated properties of Ca3Sc2P4O16, polymorph F1 (part 1 of 4)

The nominal charges in Ca3Sc2P4O16 are Ca +2, Sc +3, P +5 and O -2. A structure search gave the polymorphs and their orderings their names. “The learned potential” is the interatomic potential of that search. PET-MAD and PET-OMat are open learned potentials, and are named wherever they're used. These logs supplement a report on the compound, whose other calculations supply the inputs that aren't derived here.

F1-1, one ordering of polymorph F1, as relaxed in r²SCAN+rVV10 with no U, in fractional coordinates:
P1; a 4.920, b 8.593, c 14.989, α 85.8, β 89.6, γ 86.9
Ca 0.469 0.760 0.511
Ca 0.952 0.969 0.386
Ca 0.507 0.538 0.137
Ca 0.943 0.219 0.996
Ca 0.511 0.495 0.878
Ca 0.007 0.037 0.636
Sc 0.393 0.373 0.333
Sc 0.988 0.908 0.135
Sc 0.999 0.890 0.857
Sc 0.536 0.415 0.643
P 0.015 0.553 0.497
P 0.487 0.118 0.506
P 0.521 0.776 0.277
P 0.996 0.264 0.223
P 0.479 0.047 0.985
P 0.960 0.604 0.007
P 0.059 0.273 0.777
P 0.521 0.772 0.732
O 0.578 0.214 0.422
O 0.131 0.460 0.421
O 0.412 0.853 0.359
O 0.155 0.414 0.207
O 0.410 0.224 0.973
O 0.883 0.704 0.086
O 0.117 0.190 0.311
O 0.558 0.596 0.293
O 0.648 0.013 0.070
O 0.710 0.986 0.523
O 0.798 0.850 0.254
O 0.049 0.150 0.149
O 0.340 0.803 0.192
O 0.690 0.308 0.230
O 0.732 0.502 0.527
O 0.795 0.458 0.024
O 0.864 0.683 0.917
O 0.663 0.003 0.908
O 0.906 0.339 0.855
O 0.352 0.844 0.653
O 0.979 0.727 0.468
O 0.893 0.290 0.689
O 0.626 0.604 0.716
O 0.126 0.095 0.793
O 0.216 0.539 0.576
O 0.265 0.564 0.005
O 0.326 0.356 0.763
O 0.453 0.209 0.590
O 0.773 0.870 0.743
O 0.349 0.761 0.818
O 0.204 0.962 0.991
O 0.221 0.039 0.495
Ca has 6 to 8 O at 2.21–2.76 Å (uncounted ones from 2.78); Sc has 6 O at 2.00–2.42 Å; P has 4 O at 1.52–1.57 Å.
By those neighbours, the Ca polyhedra share corners, edges and faces with one another and form chains; the Sc polyhedra share corners with one another and form isolated groups; no two P share an anion. All the bonds between cations and anions together form a three-dimensional network.

A calculation below may use another cell or other axes, or relax the structure again.

## Charges and bonding of Ca3Sc2P4O16 in polymorph F1

Values are for ordering F1-1 (P1) alone. It stands for 100% of this polymorph's weight at 300 K, which includes any orderings that have no DFT of their own.

Bader's analysis divides space at the surfaces across which the electron density has no gradient, so that each nucleus has a basin. The basins were found in the density of all electrons, rebuilt from the projector-augmented waves, with the weights of Yu and Trinkle in critic2. The smooth valence density was then added up in them, since a grid can't resolve the cusps at the nuclei.

The cell has 50 atoms, and these vectors in Å, which fix the axes x, y and z and all fractional coordinates: a₁ = (4.9196, 0.0070, -0.0099); a₂ = (0.4541, 8.5807, 0.0110); a₃ = (0.1210, 1.0700, 14.9505). The density is that of r²SCAN+rVV10 in VASP at 600 eV, on a 4×2×1 mesh of k-points, and is tabulated on a grid of 72×128×216 points.

```
       N       E                     dE             d eps       ncg     rms          rms(c)
DAV:   1    -0.538655466462E+03   -0.53866E+03   -0.10305E+01  4416   0.192E+01    0.336E+00
DAV:   2    -0.538610740465E+03    0.44726E-01   -0.93462E-01  4832   0.667E+00    0.273E+00
DAV:   3    -0.538606276215E+03    0.44643E-02   -0.15449E-01  5104   0.187E+00    0.208E+00
DAV:   4    -0.538607182893E+03   -0.90668E-03   -0.24693E-02  4824   0.100E+00    0.252E-01
DAV:   5    -0.538606130022E+03    0.10529E-02   -0.54309E-03  4848   0.470E-01    0.135E-01
DAV:   6    -0.538606215851E+03   -0.85829E-04   -0.26326E-03  4704   0.261E-01    0.823E-02
DAV:   7    -0.538606174065E+03    0.41786E-04   -0.23311E-04  4296   0.884E-02    0.535E-02
DAV:   8    -0.538606149983E+03    0.24081E-04   -0.16371E-04  3864   0.718E-02    0.142E-02
DAV:   9    -0.538606144178E+03    0.58055E-05   -0.15799E-05  2160   0.350E-02
   1 F= -.53860614E+03 E0= -.53860614E+03  d E =-.211245E-23
```

This is critic2's table, with the atoms in order of atomic number. Volumes are in bohr³, each of 0.14818 Å³. The last column has the valence electrons in each basin, and the columns cp, ncp and mult, which label the sites, aren't used. Nor are Pop and Lap, the sums of the whole density and its Laplacian, which the cusps spoil.

```
* Integrated atomic properties
# Integrable properties 1 to 4
# Id   cp   ncp   Name  Z   mult     Volume            Pop             Lap          electrons
  1    1    1      O    8   --   1.09932118E+02  9.45597282E+00 -6.13771745E-02  7.48878291E+00
  2    2    2      O    8   --   1.20072783E+02  9.49790844E+00 -9.96280746E-03  7.48782356E+00
  3    3    3      O    8   --   1.07973708E+02  9.51015760E+00 -9.20475326E-02  7.53917674E+00
  4    4    4      O    8   --   1.07696726E+02  9.54636817E+00  3.60884658E-02  7.51450339E+00
  5    5    5      O    8   --   1.07407231E+02  9.50496553E+00 -1.63327259E+00  7.53547418E+00
  6    6    6      O    8   --   1.01625773E+02  9.47921397E+00  5.93971565E-02  7.51349778E+00
  7    7    7      O    8   --   1.04835887E+02  9.47794267E+00 -1.39235151E-01  7.50342032E+00
  8    8    8      O    8   --   1.13885286E+02  9.49248944E+00 -2.60166419E-01  7.51851701E+00
  9    9    9      O    8   --   1.01907489E+02  9.48706234E+00 -1.03514551E-01  7.49882733E+00
  10   10   10     O    8   --   8.99829007E+01  9.65649425E+00  9.31880972E-02  7.53588388E+00
  11   11   11     O    8   --   1.10301188E+02  9.48549405E+00  7.93692591E-02  7.49930219E+00
  12   12   12     O    8   --   1.08176714E+02  9.50757152E+00  2.19063001E-01  7.52134890E+00
  13   13   13     O    8   --   1.07469760E+02  9.46610563E+00  1.41617388E-01  7.51001840E+00
  14   14   14     O    8   --   1.13854919E+02  9.49559126E+00 -5.34333048E-01  7.52447546E+00
  15   15   15     O    8   --   1.06139945E+02  9.55172992E+00 -3.54140272E-01  7.52027406E+00
  16   16   16     O    8   --   9.25398501E+01  9.52247651E+00  1.88166900E-01  7.53676384E+00
  17   17   17     O    8   --   1.02088839E+02  9.51899962E+00 -1.08233780E-01  7.51122490E+00
  18   18   18     O    8   --   1.02041853E+02  9.49754390E+00  2.58059214E-01  7.49508071E+00
  19   19   19     O    8   --   1.04099825E+02  9.51320460E+00 -4.65549996E-02  7.53930934E+00
  20   20   20     O    8   --   1.05341848E+02  9.58166282E+00  5.52556671E-02  7.53370478E+00
  21   21   21     O    8   --   1.05265422E+02  9.55981676E+00 -5.02759104E-01  7.54561657E+00
  22   22   22     O    8   --   1.03897690E+02  9.55366502E+00  2.23659496E-02  7.51816163E+00
  23   23   23     O    8   --   1.11864080E+02  9.52577707E+00 -4.24466085E-02  7.51812964E+00
  24   24   24     O    8   --   1.03556090E+02  9.53306329E+00 -6.98181445E-01  7.51117767E+00
  25   25   25     O    8   --   1.03347911E+02  9.47675625E+00 -4.44164397E-02  7.50567720E+00
  26   26   26     O    8   --   1.07326767E+02  9.61213816E+00 -3.38888464E-01  7.54103805E+00
  27   27   27     O    8   --   1.06881129E+02  9.48045492E+00  8.96959463E-02  7.51684785E+00
  28   28   28     O    8   --   1.08484659E+02  9.47843514E+00  3.53375008E-02  7.52220315E+00
  29   29   29     O    8   --   1.08400812E+02  9.45683114E+00 -5.60114858E-02  7.49978499E+00
  30   30   30     O    8   --   1.05409251E+02  9.50646913E+00 -3.22658887E-01  7.51171378E+00
  31   31   31     O    8   --   1.02195736E+02  9.58037169E+00  1.28359750E-03  7.53953908E+00
  32   32   32     O    8   --   9.47565632E+01  9.69711085E+00 -1.05283318E-01  7.53518967E+00
  33   33   33     P    15  --   2.04892217E+01  1.10411574E+01  6.46161907E-01  1.24862251E+00
  34   34   34     P    15  --   1.98804655E+01  1.13098711E+01 -4.77501045E-02  1.25156934E+00
  35   35   35     P    15  --   2.11494535E+01  1.09406494E+01  2.45366118E-01  1.26367364E+00
  36   36   36     P    15  --   2.05200724E+01  1.14569471E+01  6.20143783E-01  1.26148860E+00
  37   37   37     P    15  --   2.03422267E+01  1.10482481E+01  7.73297768E-01  1.27285074E+00
  38   38   38     P    15  --   1.96500125E+01  1.09897661E+01  3.18680088E-01  1.25153459E+00
  39   39   39     P    15  --   2.02582405E+01  1.12559017E+01  4.85666800E-01  1.24665063E+00
  40   40   40     P    15  --   2.04295628E+01  1.11646480E+01  2.49588095E-01  1.25428073E+00
  41   41   41     Ca   20  --   7.98794592E+01  1.77337727E+01  1.09523106E-01  8.36624636E+00
  42   42   42     Ca   20  --   8.02470817E+01  1.78515281E+01 -5.26918991E-02  8.34314344E+00
  43   43   43     Ca   20  --   8.12628940E+01  1.76774451E+01  3.33854921E-02  8.35471819E+00
  44   44   44     Ca   20  --   7.60436721E+01  2.22812782E+01  8.27380963E-01  8.38756905E+00
  45   45   45     Ca   20  --   8.16997584E+01  1.78643494E+01 -9.83044838E-02  8.32947384E+00
  46   46   46     Ca   20  --   8.28761921E+01  1.75336627E+01  6.82074565E-02  8.34696974E+00
  47   47   47     Sc   21  --   6.10496897E+01  1.86104122E+01  3.12523480E-02  8.82048153E+00
  48   48   48     Sc   21  --   5.91084472E+01  1.94250510E+01 -3.98201825E-01  8.80432783E+00
  49   49   49     Sc   21  --   5.81503383E+01  2.19167091E+01  2.29171383E-01  8.80862074E+00
  50   50   50     Sc   21  --   5.65090585E+01  1.87393815E+01  1.33718935E-01  8.79529019E+00
------------------------------------------------------------------------------------------------
  Sum                            4.25830660E+03  5.83550624E+02 -6.26837471E-12  3.36000001E+02
```

critic2 took 6.8 s, reading the grids included, with 16 threads (Intel(R) Xeon(R) Processor).

The basins hold 336.000 of the cell's 336 valence electrons, and fill 631.02 of its 631.02 Å³. An atom's charge is the valence count that the calculation gives it, less the electrons N in its basin. Its radius is that of a sphere of the basin's volume.

| Site | Atoms | Fractional position | Valence | N | Charge (e) | Volume (Å³) | Radius (Å) |
| --- | --- | --- | --- | --- | --- | --- | --- |
| Ca1 | 1 | 0.469 0.760 0.511 | 10 | 8.366 | +1.634 | 11.84 | 1.41 |
| Ca2 | 1 | 0.952 0.969 0.386 | 10 | 8.343 | +1.657 | 11.89 | 1.42 |
| Ca3 | 1 | 0.507 0.538 0.137 | 10 | 8.355 | +1.645 | 12.04 | 1.42 |
| Ca4 | 1 | 0.943 0.219 0.996 | 10 | 8.388 | +1.612 | 11.27 | 1.39 |
| Ca5 | 1 | 0.511 0.495 0.878 | 10 | 8.329 | +1.671 | 12.11 | 1.42 |
| Ca6 | 1 | 0.007 0.037 0.636 | 10 | 8.347 | +1.653 | 12.28 | 1.43 |
| Sc1 | 1 | 0.393 0.373 0.333 | 11 | 8.820 | +2.180 | 9.05 | 1.29 |
| Sc2 | 1 | 0.988 0.908 0.135 | 11 | 8.804 | +2.196 | 8.76 | 1.28 |
| Sc3 | 1 | 0.999 0.890 0.857 | 11 | 8.809 | +2.191 | 8.62 | 1.27 |
| Sc4 | 1 | 0.536 0.415 0.643 | 11 | 8.795 | +2.205 | 8.37 | 1.26 |
| P1 | 1 | 0.015 0.553 0.497 | 5 | 1.249 | +3.751 | 3.04 | 0.90 |
| P2 | 1 | 0.487 0.118 0.506 | 5 | 1.252 | +3.748 | 2.95 | 0.89 |
| P3 | 1 | 0.521 0.776 0.277 | 5 | 1.264 | +3.736 | 3.13 | 0.91 |
| P4 | 1 | 0.996 0.264 0.223 | 5 | 1.262 | +3.739 | 3.04 | 0.90 |
| P5 | 1 | 0.479 0.047 0.985 | 5 | 1.273 | +3.727 | 3.01 | 0.90 |
| P6 | 1 | 0.960 0.604 0.007 | 5 | 1.252 | +3.748 | 2.91 | 0.89 |
| P7 | 1 | 0.059 0.273 0.777 | 5 | 1.247 | +3.753 | 3.00 | 0.89 |
| P8 | 1 | 0.521 0.772 0.732 | 5 | 1.254 | +3.746 | 3.03 | 0.90 |
| O1 | 1 | 0.578 0.214 0.422 | 6 | 7.489 | -1.489 | 16.29 | 1.57 |
| O2 | 1 | 0.131 0.460 0.421 | 6 | 7.488 | -1.488 | 17.79 | 1.62 |
| O3 | 1 | 0.412 0.853 0.359 | 6 | 7.539 | -1.539 | 16.00 | 1.56 |
| O4 | 1 | 0.155 0.414 0.207 | 6 | 7.514 | -1.514 | 15.96 | 1.56 |
| O5 | 1 | 0.410 0.224 0.973 | 6 | 7.535 | -1.535 | 15.92 | 1.56 |
| O6 | 1 | 0.883 0.704 0.086 | 6 | 7.513 | -1.513 | 15.06 | 1.53 |
| O7 | 1 | 0.117 0.190 0.311 | 6 | 7.503 | -1.503 | 15.54 | 1.55 |
| O8 | 1 | 0.558 0.596 0.293 | 6 | 7.519 | -1.519 | 16.88 | 1.59 |
| O9 | 1 | 0.648 0.013 0.070 | 6 | 7.499 | -1.499 | 15.10 | 1.53 |
| O10 | 1 | 0.710 0.986 0.523 | 6 | 7.536 | -1.536 | 13.33 | 1.47 |
| O11 | 1 | 0.798 0.850 0.254 | 6 | 7.499 | -1.499 | 16.34 | 1.57 |
| O12 | 1 | 0.049 0.150 0.149 | 6 | 7.521 | -1.521 | 16.03 | 1.56 |
| O13 | 1 | 0.340 0.803 0.192 | 6 | 7.510 | -1.510 | 15.93 | 1.56 |
| O14 | 1 | 0.690 0.308 0.230 | 6 | 7.524 | -1.524 | 16.87 | 1.59 |
| O15 | 1 | 0.732 0.502 0.527 | 6 | 7.520 | -1.520 | 15.73 | 1.55 |
| O16 | 1 | 0.795 0.458 0.024 | 6 | 7.537 | -1.537 | 13.71 | 1.48 |
| O17 | 1 | 0.864 0.683 0.917 | 6 | 7.511 | -1.511 | 15.13 | 1.53 |
| O18 | 1 | 0.663 0.003 0.908 | 6 | 7.495 | -1.495 | 15.12 | 1.53 |
| O19 | 1 | 0.906 0.339 0.855 | 6 | 7.539 | -1.539 | 15.43 | 1.54 |
| O20 | 1 | 0.352 0.844 0.653 | 6 | 7.534 | -1.534 | 15.61 | 1.55 |
| O21 | 1 | 0.979 0.727 0.468 | 6 | 7.546 | -1.546 | 15.60 | 1.55 |
| O22 | 1 | 0.893 0.290 0.689 | 6 | 7.518 | -1.518 | 15.40 | 1.54 |
| O23 | 1 | 0.626 0.604 0.716 | 6 | 7.518 | -1.518 | 16.58 | 1.58 |
| O24 | 1 | 0.126 0.095 0.793 | 6 | 7.511 | -1.511 | 15.35 | 1.54 |
| O25 | 1 | 0.216 0.539 0.576 | 6 | 7.506 | -1.506 | 15.31 | 1.54 |
| O26 | 1 | 0.265 0.564 0.005 | 6 | 7.541 | -1.541 | 15.90 | 1.56 |
| O27 | 1 | 0.326 0.356 0.763 | 6 | 7.517 | -1.517 | 15.84 | 1.56 |
| O28 | 1 | 0.453 0.209 0.590 | 6 | 7.522 | -1.522 | 16.08 | 1.57 |
| O29 | 1 | 0.773 0.870 0.743 | 6 | 7.500 | -1.500 | 16.06 | 1.57 |
| O30 | 1 | 0.349 0.761 0.818 | 6 | 7.512 | -1.512 | 15.62 | 1.55 |
| O31 | 1 | 0.204 0.962 0.991 | 6 | 7.540 | -1.540 | 15.14 | 1.53 |
| O32 | 1 | 0.221 0.039 0.495 | 6 | 7.535 | -1.535 | 14.04 | 1.50 |

For an error bar the charges were found again in r²SCAN with lighter settings: 500 eV, a 2×1×1 mesh, a grid of 60×108×180 points and no rVV10.

```
* Integrated atomic properties
# Integrable properties 1 to 4
# Id   cp   ncp   Name  Z   mult     Volume            Pop             Lap          electrons
  1    1    1      O    8   --   1.09756027E+02  9.56615085E+00  3.74036281E-02  7.48404699E+00
  2    2    2      O    8   --   1.20007918E+02  9.51038757E+00 -2.15163218E-02  7.48375620E+00
  3    3    3      O    8   --   1.07822215E+02  9.49953112E+00  3.29435926E-01  7.53382806E+00
  4    4    4      O    8   --   1.07727346E+02  9.50759172E+00  1.13843873E-02  7.51136037E+00
  5    5    5      O    8   --   1.07322268E+02  9.50455919E+00  2.66997039E-01  7.53107887E+00
  6    6    6      O    8   --   1.01528403E+02  9.53875533E+00  1.04702942E-01  7.50879870E+00
  7    7    7      O    8   --   1.04629191E+02  9.53994474E+00  1.42452779E-01  7.49907884E+00
  8    8    8      O    8   --   1.13894847E+02  9.44838538E+00  3.27041745E-01  7.51407900E+00
  9    9    9      O    8   --   1.01848112E+02  9.45611335E+00  1.02573441E-01  7.49452162E+00
  10   10   10     O    8   --   8.97994790E+01  9.45999494E+00 -2.19311563E-01  7.53134971E+00
  11   11   11     O    8   --   1.10369855E+02  9.50923156E+00  5.11106878E-01  7.49598939E+00
  12   12   12     O    8   --   1.08165882E+02  9.65350115E+00  1.60428036E-01  7.51760678E+00
  13   13   13     O    8   --   1.07195472E+02  9.42321759E+00 -3.27354321E-02  7.50529194E+00
  14   14   14     O    8   --   1.13549369E+02  9.43843265E+00  2.98307397E-02  7.51894172E+00
  15   15   15     O    8   --   1.06146629E+02  9.73649235E+00  1.73473777E-01  7.51637658E+00
  16   16   16     O    8   --   9.23981530E+01  9.44497950E+00  1.02234978E-01  7.53265130E+00
  17   17   17     O    8   --   1.01924779E+02  9.61125746E+00 -1.20723937E-01  7.50645128E+00
  18   18   18     O    8   --   1.01962916E+02  9.43583251E+00  2.99030307E-02  7.49073069E+00
  19   19   19     O    8   --   1.03879761E+02  9.50729585E+00  9.63829021E-02  7.53470049E+00
  20   20   20     O    8   --   1.05121453E+02  9.51430938E+00 -8.57210322E-01  7.52820608E+00
  21   21   21     O    8   --   1.05162707E+02  9.52071085E+00 -7.74046349E-02  7.54068218E+00
  22   22   22     O    8   --   1.03741499E+02  9.50687899E+00  1.47004465E-01  7.51326247E+00
  23   23   23     O    8   --   1.11845244E+02  9.49672763E+00 -1.01382885E-01  7.51458566E+00
  24   24   24     O    8   --   1.03565387E+02  9.48219971E+00 -3.11795453E-01  7.50806269E+00
  25   25   25     O    8   --   1.03259526E+02  9.57414083E+00  6.07933271E-02  7.50112135E+00
  26   26   26     O    8   --   1.07123709E+02  9.87823936E+00 -2.55919336E-01  7.53515798E+00
  27   27   27     O    8   --   1.06725597E+02  9.42331887E+00  1.15062313E-01  7.51245066E+00
  28   28   28     O    8   --   1.08515902E+02  9.49781914E+00  3.18711558E-01  7.51878582E+00
  29   29   29     O    8   --   1.08164897E+02  9.49077275E+00 -2.44706094E-02  7.49576865E+00
  30   30   30     O    8   --   1.05186346E+02  9.53779496E+00  3.95053125E-02  7.50744885E+00
  31   31   31     O    8   --   1.02005614E+02  9.51128749E+00  1.65867809E-01  7.53581266E+00
  32   32   32     O    8   --   9.45553621E+01  9.61978419E+00  1.40389486E-01  7.53097896E+00
  33   33   33     P    15  --   2.07706583E+01  1.07907639E+01  1.14428418E-01  1.26618100E+00
  34   34   34     P    15  --   2.01297153E+01  1.13043169E+01 -2.65696405E-01  1.26903998E+00
  35   35   35     P    15  --   2.14565105E+01  1.14414044E+01 -6.91340802E-01  1.28143485E+00
  36   36   36     P    15  --   2.07884795E+01  1.10250553E+01 -2.35650635E-01  1.27982442E+00
  37   37   37     P    15  --   2.06069184E+01  1.12998938E+01 -5.76794641E-01  1.29068842E+00
  38   38   38     P    15  --   1.99141730E+01  1.08633356E+01  1.96316163E-01  1.26960252E+00
  39   39   39     P    15  --   2.05253775E+01  1.06539513E+01  2.10716741E-01  1.26388636E+00
  40   40   40     P    15  --   2.06811233E+01  1.07626543E+01  4.67261917E-02  1.27125751E+00
  41   41   41     Ca   20  --   8.01120535E+01  2.34372780E+01  2.75768903E-01  8.36714225E+00
  42   42   42     Ca   20  --   8.04099082E+01  1.75842879E+01 -1.28560359E-01  8.34324599E+00
  43   43   43     Ca   20  --   8.14712533E+01  1.76744576E+01  3.28503398E-04  8.35526840E+00
  44   44   44     Ca   20  --   7.62687873E+01  1.74158661E+01 -6.90583035E-02  8.38788152E+00
  45   45   45     Ca   20  --   8.19461593E+01  1.77879472E+01 -1.24100005E-01  8.33044428E+00
  46   46   46     Ca   20  --   8.30884965E+01  1.73695711E+01  4.43812098E-02  8.34738984E+00
  47   47   47     Sc   21  --   6.11388005E+01  1.82054578E+01  3.11638995E-02  8.81892463E+00
  48   48   48     Sc   21  --   5.92209977E+01  1.84326819E+01 -1.30355908E-01  8.80392646E+00
  49   49   49     Sc   21  --   5.82735808E+01  1.92056454E+01 -6.15302645E-02  8.80750458E+00
  50   50   50     Sc   21  --   5.66017417E+01  2.03811651E+01 -2.69587117E-02  8.79339632E+00
------------------------------------------------------------------------------------------------
  Sum                            4.25830660E+03  5.80481372E+02 -1.23645538E-12  3.36000002E+02
```

critic2 took 3.2 s, reading the grids included, with 16 threads (Intel(R) Xeon(R) Processor).

Then they were found with those settings in the hybrid HSE06.

```
       N       E                     dE             d eps       ncg     rms          rms(c)
DAV:   1    -0.515851049168E+03   -0.51585E+03   -0.46484E+00  1264   0.135E+01    0.256E+00
DAV:   2    -0.515896239776E+03   -0.45191E-01   -0.39515E-01  1504   0.375E+00    0.264E+00
DAV:   3    -0.515883429726E+03    0.12810E-01   -0.52107E-02  1400   0.938E-01    0.210E+00
DAV:   4    -0.515877810430E+03    0.56193E-02   -0.97365E-03  1032   0.515E-01    0.158E+00
DAV:   5    -0.515875666257E+03    0.21442E-02   -0.28441E-03   656   0.345E-01    0.117E+00
DAV:   6    -0.515874883199E+03    0.78306E-03   -0.29757E-03   672   0.341E-01    0.861E-01
DAV:   7    -0.515874586246E+03    0.29695E-03   -0.10545E-03   528   0.308E-01    0.642E-01
DAV:   8    -0.515874483358E+03    0.10289E-03   -0.10053E-03   480   0.303E-01    0.478E-01
DAV:   9    -0.515874478890E+03    0.44675E-05   -0.88771E-04   480   0.298E-01    0.354E-01
DAV:  10    -0.515874516948E+03   -0.38058E-04   -0.78029E-04   480   0.273E-01    0.262E-01
DAV:  11    -0.515874565801E+03   -0.48853E-04   -0.63617E-04   480   0.260E-01    0.193E-01
DAV:  12    -0.515874611979E+03   -0.46178E-04   -0.51135E-04   480   0.226E-01    0.142E-01
DAV:  13    -0.515874650939E+03   -0.38961E-04   -0.39910E-04   480   0.208E-01    0.104E-01
DAV:  14    -0.515874681333E+03   -0.30394E-04   -0.30662E-04   480   0.177E-01
   1 F= -.51587468E+03 E0= -.51587468E+03  d E =-.478531E-54
```

```
* Integrated atomic properties
# Integrable properties 1 to 4
# Id   cp   ncp   Name  Z   mult     Volume            Pop             Lap          electrons
  1    1    1      O    8   --   1.09891150E+02  9.57433926E+00  3.89105111E-02  7.49197592E+00
  2    2    2      O    8   --   1.20320873E+02  9.52030090E+00 -1.78056786E-02  7.49350295E+00
  3    3    3      O    8   --   1.07852216E+02  9.50179858E+00  3.60836115E-01  7.53624974E+00
  4    4    4      O    8   --   1.07856248E+02  9.51382102E+00  1.42363435E-02  7.51773017E+00
  5    5    5      O    8   --   1.07433811E+02  9.50784690E+00  2.76341982E-01  7.53441140E+00
  6    6    6      O    8   --   1.01623579E+02  9.54589164E+00  9.10108615E-02  7.51584812E+00
  7    7    7      O    8   --   1.04673723E+02  9.54601732E+00  1.37950434E-01  7.50524524E+00
  8    8    8      O    8   --   1.14034076E+02  9.45470612E+00  3.45165423E-01  7.52053301E+00
  9    9    9      O    8   --   1.01959025E+02  9.46472876E+00  9.91553580E-02  7.50293581E+00
  10   10   10     O    8   --   8.98127752E+01  9.46373088E+00 -1.29442282E-01  7.53473886E+00
  11   11   11     O    8   --   1.10581990E+02  9.51778245E+00  4.90763789E-01  7.50459333E+00
  12   12   12     O    8   --   1.08214791E+02  9.65885370E+00  1.37231900E-01  7.52320002E+00
  13   13   13     O    8   --   1.07280676E+02  9.43072203E+00 -2.52310263E-02  7.51284852E+00
  14   14   14     O    8   --   1.13704175E+02  9.44358022E+00  3.80663334E-02  7.52434194E+00
  15   15   15     O    8   --   1.06234158E+02  9.74293845E+00  1.71407355E-01  7.52274841E+00
  16   16   16     O    8   --   9.24321971E+01  9.44854467E+00  1.05132501E-01  7.53614594E+00
  17   17   17     O    8   --   1.02002851E+02  9.61720558E+00 -1.17843657E-01  7.51221956E+00
  18   18   18     O    8   --   1.02093034E+02  9.44413315E+00  3.08713077E-02  7.49867071E+00
  19   19   19     O    8   --   1.03902168E+02  9.50981901E+00  8.86186452E-02  7.53724115E+00
  20   20   20     O    8   --   1.05117554E+02  9.51681743E+00 -8.29046235E-01  7.53056956E+00
  21   21   21     O    8   --   1.05221763E+02  9.52441226E+00 -1.26471920E-01  7.54429074E+00
  22   22   22     O    8   --   1.03796309E+02  9.51295520E+00  1.48539553E-01  7.51910698E+00
  23   23   23     O    8   --   1.12052749E+02  9.50345504E+00 -7.80937382E-02  7.52103458E+00
  24   24   24     O    8   --   1.03694318E+02  9.48964488E+00 -3.03586977E-01  7.51511334E+00
  25   25   25     O    8   --   1.03387686E+02  9.58206319E+00  4.36619955E-02  7.50877563E+00
  26   26   26     O    8   --   1.07179528E+02  9.88040328E+00 -2.78114319E-01  7.53758037E+00
  27   27   27     O    8   --   1.06808761E+02  9.42924275E+00  1.08209048E-01  7.51816247E+00
  28   28   28     O    8   --   1.08610688E+02  9.50386808E+00  3.23862315E-01  7.52453265E+00
  29   29   29     O    8   --   1.08288174E+02  9.49904614E+00 -2.76558493E-02  7.50364184E+00
  30   30   30     O    8   --   1.05290220E+02  9.54468191E+00  4.26834192E-02  7.51411022E+00
  31   31   31     O    8   --   1.02151909E+02  9.51749056E+00  1.68500954E-01  7.54180870E+00
  32   32   32     O    8   --   9.46080573E+01  9.62355116E+00  1.41681183E-01  7.53454036E+00
  33   33   33     P    15  --   2.08096929E+01  1.08028023E+01  1.05111852E-01  1.27817907E+00
  34   34   34     P    15  --   2.01806216E+01  1.13171128E+01 -2.61108166E-01  1.28171311E+00
  35   35   35     P    15  --   2.14797454E+01  1.14528514E+01 -6.93605512E-01  1.29284223E+00
  36   36   36     P    15  --   2.08309649E+01  1.10370720E+01 -2.40012419E-01  1.29183540E+00
  37   37   37     P    15  --   2.06307713E+01  1.13108878E+01 -5.81625123E-01  1.30170647E+00
  38   38   38     P    15  --   1.99788069E+01  1.08761282E+01  2.06143602E-01  1.28231932E+00
  39   39   39     P    15  --   2.05792896E+01  1.06665960E+01  2.09597389E-01  1.27644966E+00
  40   40   40     P    15  --   2.07326168E+01  1.07752381E+01  4.13599586E-02  1.28378942E+00
  41   41   41     Ca   20  --   7.98658931E+01  2.34205630E+01  2.18878132E-01  8.35019742E+00
  42   42   42     Ca   20  --   8.01922897E+01  1.75692910E+01 -1.26159052E-01  8.32852352E+00
  43   43   43     Ca   20  --   8.12237041E+01  1.76585076E+01 -2.06822119E-03  8.33986316E+00
  44   44   44     Ca   20  --   7.59893914E+01  1.73985114E+01 -6.70643784E-02  8.37096014E+00
  45   45   45     Ca   20  --   8.17301417E+01  1.77728316E+01 -1.16660188E-01  8.31563580E+00
  46   46   46     Ca   20  --   8.28327626E+01  1.73536605E+01  4.19352049E-02  8.33169463E+00
  47   47   47     Sc   21  --   6.05380541E+01  1.81558686E+01  2.50520791E-02  8.76999308E+00
  48   48   48     Sc   21  --   5.86908985E+01  1.83846391E+01 -9.27007632E-02  8.75657859E+00
  49   49   49     Sc   21  --   5.77800489E+01  1.91584234E+01 -6.69541359E-02  8.76080113E+00
  50   50   50     Sc   21  --   5.61296762E+01  2.03360446E+01 -6.96659059E-02  8.74847149E+00
------------------------------------------------------------------------------------------------
  Sum                            4.25830660E+03  5.80481422E+02  1.58807689E-12  3.36000002E+02
```

The error bar is the root of the sum of the squares of the two changes in each element's mean. It covers the settings and the choice between these two functionals, and not the choice of how to divide space.

| Element | First run (e) | Lighter settings (e) | HSE06 (e) | ± |
| --- | --- | --- | --- | --- |
| Ca | +1.645 | +1.645 | +1.661 | 0.016 |
| Sc | +2.193 | +2.194 | +2.241 | 0.047 |
| P | +3.744 | +3.726 | +3.714 | 0.021 |
| O | -1.519 | -1.514 | -1.520 | 0.007 |

Hirshfeld's rule divides space otherwise. It shares the density at each point among the atoms in proportion to their free, neutral densities, and usually gives smaller charges. Here it was applied to the smooth valence density of the first run.

```
* Integrated atomic properties
# Integrable properties 1 to 4
# Id   cp   ncp   Name  Z   mult     Volume            Pop             Lap          electrons
  1    1    1      O    8   --   6.03538173E+01  8.23298022E+00 -2.72401923E+00  6.25821795E+00
  2    2    2      O    8   --   6.37167670E+01  8.29787733E+00 -2.65461451E+00  6.27976549E+00
  3    3    3      O    8   --   5.85183382E+01  8.23708493E+00 -2.81344580E+00  6.25804927E+00
  4    4    4      O    8   --   5.90391232E+01  8.30770263E+00 -2.78581241E+00  6.26880012E+00
  5    5    5      O    8   --   5.93169311E+01  8.24057078E+00 -2.79281357E+00  6.26368136E+00
  6    6    6      O    8   --   5.62979240E+01  8.23598383E+00 -2.81689105E+00  6.26317076E+00
  7    7    7      O    8   --   5.89200441E+01  8.25223071E+00 -2.72721225E+00  6.27053812E+00
  8    8    8      O    8   --   6.11728458E+01  8.25252814E+00 -2.76850404E+00  6.27120844E+00
  9    9    9      O    8   --   5.85933968E+01  8.26559222E+00 -2.72860870E+00  6.26984272E+00
  10   10   10     O    8   --   5.27559887E+01  8.40194290E+00 -2.86617810E+00  6.27437411E+00
  11   11   11     O    8   --   5.87643211E+01  8.26576767E+00 -2.79558174E+00  6.27298846E+00
  12   12   12     O    8   --   5.86964197E+01  8.26277921E+00 -2.80362657E+00  6.26931150E+00
  13   13   13     O    8   --   5.84464136E+01  8.23211498E+00 -2.79044270E+00  6.26896586E+00
  14   14   14     O    8   --   6.03771509E+01  8.24463874E+00 -2.78527790E+00  6.26577782E+00
  15   15   15     O    8   --   5.82789871E+01  8.31008658E+00 -2.77894409E+00  6.27101702E+00
  16   16   16     O    8   --   5.36466338E+01  8.26557761E+00 -2.83824498E+00  6.27268292E+00
  17   17   17     O    8   --   5.70964780E+01  8.27440342E+00 -2.79769079E+00  6.25914212E+00
  18   18   18     O    8   --   5.85672157E+01  8.27238519E+00 -2.70752082E+00  6.26182529E+00
  19   19   19     O    8   --   5.73826867E+01  8.25469012E+00 -2.78741813E+00  6.27278208E+00
  20   20   20     O    8   --   5.79935896E+01  8.33087753E+00 -2.78604091E+00  6.27482103E+00
  21   21   21     O    8   --   5.73957381E+01  8.29219680E+00 -2.84103763E+00  6.27060154E+00
  22   22   22     O    8   --   5.72314931E+01  8.31399220E+00 -2.81316676E+00  6.27130958E+00
  23   23   23     O    8   --   6.02342575E+01  8.28349327E+00 -2.78303795E+00  6.26841338E+00
  24   24   24     O    8   --   5.79336397E+01  8.29758944E+00 -2.79981661E+00  6.26858235E+00
  25   25   25     O    8   --   5.84374902E+01  8.25363004E+00 -2.75157949E+00  6.27528048E+00
  26   26   26     O    8   --   5.82846676E+01  8.34766140E+00 -2.79704437E+00  6.26813781E+00
  27   27   27     O    8   --   5.79121840E+01  8.24294849E+00 -2.78870368E+00  6.27186405E+00
  28   28   28     O    8   --   5.79876132E+01  8.22021787E+00 -2.81336100E+00  6.25640451E+00
  29   29   29     O    8   --   5.81941805E+01  8.23248849E+00 -2.78276035E+00  6.26852844E+00
  30   30   30     O    8   --   5.82013079E+01  8.27345736E+00 -2.78233674E+00  6.27168301E+00
  31   31   31     O    8   --   5.61613205E+01  8.29129862E+00 -2.96214306E+00  6.24435553E+00
  32   32   32     O    8   --   5.38857000E+01  8.43531909E+00 -2.85712891E+00  6.26558341E+00
  33   33   33     P    15  --   1.05866209E+02  1.42969807E+01  5.73137076E+00  4.54690102E+00
  34   34   34     P    15  --   9.57074600E+01  1.45565872E+01  5.63536666E+00  4.54366004E+00
  35   35   35     P    15  --   1.05560564E+02  1.41597825E+01  5.62903882E+00  4.52451495E+00
  36   36   36     P    15  --   1.03244550E+02  1.46902789E+01  5.60531001E+00  4.53751829E+00
  37   37   37     P    15  --   9.76102474E+01  1.42973803E+01  5.66717923E+00  4.56590855E+00
  38   38   38     P    15  --   9.46204794E+01  1.42395277E+01  5.60754926E+00  4.54670308E+00
  39   39   39     P    15  --   1.01816067E+02  1.44912985E+01  5.66762559E+00  4.52483831E+00
  40   40   40     P    15  --   1.02941131E+02  1.43955080E+01  5.66179284E+00  4.52725159E+00
  41   41   41     Ca   20  --   1.53520743E+02  1.89837335E+01  4.04319073E+00  9.60320612E+00
  42   42   42     Ca   20  --   1.66284959E+02  1.91188127E+01  4.18344794E+00  9.60051757E+00
  43   43   43     Ca   20  --   1.67741959E+02  1.89250262E+01  4.07917178E+00  9.59079082E+00
  44   44   44     Ca   20  --   1.48640965E+02  2.35474624E+01  4.01008830E+00  9.63986233E+00
  45   45   45     Ca   20  --   1.66484353E+02  1.91283176E+01  4.19413039E+00  9.58289630E+00
  46   46   46     Ca   20  --   1.70932383E+02  1.87674074E+01  4.05279278E+00  9.56956930E+00
  47   47   47     Sc   21  --   1.64462890E+02  2.01689812E+01  4.79782259E+00  1.03683461E+01
  48   48   48     Sc   21  --   1.53628867E+02  2.10014808E+01  4.86146721E+00  1.03716258E+01
  49   49   49     Sc   21  --   1.47828915E+02  2.35101140E+01  4.90043010E+00  1.03919647E+01
  50   50   50     Sc   21  --   1.51619192E+02  2.03498362E+01  4.99322985E+00  1.03962192E+01
------------------------------------------------------------------------------------------------
  Sum                            4.25830660E+03  5.83550624E+02  3.80596887E-10  3.36000001E+02
```

critic2 took 13.4 s, reading the grids included, with 16 threads (Intel(R) Xeon(R) Processor).

| Element | Valence | Mean N | Hirshfeld charge (e) | Bader charge (e) |
| --- | --- | --- | --- | --- |
| Ca | 10 | 9.598 | +0.402 | +1.645 |
| Sc | 11 | 10.382 | +0.618 | +2.193 |
| P | 5 | 4.540 | +0.460 | +3.744 |
| O | 6 | 6.268 | -0.268 | -1.519 |

The nominal charges are oxidation states that were assumed with the composition, and not calculated, so they need not be this structure's. Against them the mean Bader charges are Ca +1.65 for +2 (82%), Sc +2.19 for +3 (73%), P +3.74 for +5 (75%) and O -1.52 for -2 (76%).

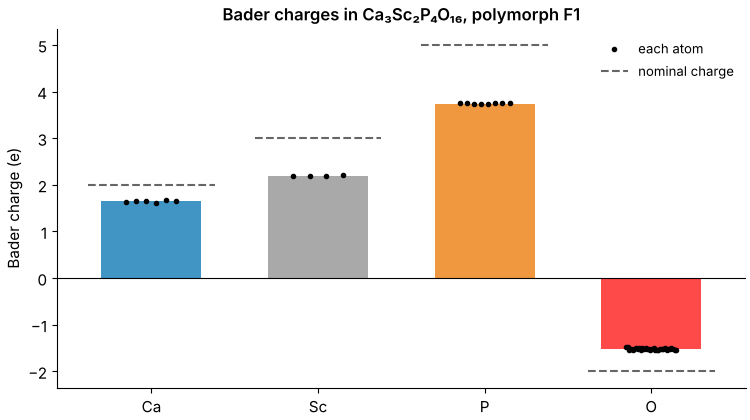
The Bader charge of each atom (dots) and each element's mean (bars), with the assumed nominal charges (dashed).

Neighbours are pairs with no third atom in the sphere that they span, and within 1.2 times either atom's nearest distance, with each distance scaled by the two covalent radii. A contact with under a fifth of the density of the densest one between the same elements is left out, as is one whose line dips twice. Along each pair's straight line the density of all electrons was interpolated, and its least value found. That lies close to the bond critical point of an unbent bond. It is low where closed shells touch, and higher where electrons are shared. Its place divides the distance into two radii.

| Pair | Distance (Å) | In the cell | Least density (e/Å³) | First radius (Å) | Second radius (Å) |
| --- | --- | --- | --- | --- | --- |
| P6–O26 | 1.517 | 1 | 1.584 | 0.62 | 0.90 |
| P8–O20 | 1.520 | 1 | 1.570 | 0.62 | 0.90 |
| P3–O3 | 1.521 | 1 | 1.574 | 0.61 | 0.91 |
| P5–O18 | 1.522 | 1 | 1.547 | 0.62 | 0.90 |
| P7–O19 | 1.522 | 1 | 1.560 | 0.61 | 0.91 |
| P2–O32 | 1.524 | 1 | 1.561 | 0.61 | 0.91 |
| P1–O2 | 1.530 | 1 | 1.514 | 0.61 | 0.92 |
| P2–O28 | 1.533 | 1 | 1.511 | 0.61 | 0.92 |
| P4–O14 | 1.533 | 1 | 1.521 | 0.61 | 0.92 |
| P6–O17 | 1.533 | 1 | 1.519 | 0.61 | 0.92 |
| P1–O15 | 1.534 | 1 | 1.516 | 0.61 | 0.92 |
| P2–O1 | 1.534 | 1 | 1.507 | 0.61 | 0.92 |
| P5–O9 | 1.534 | 1 | 1.507 | 0.61 | 0.92 |
| P1–O21 | 1.537 | 1 | 1.513 | 0.61 | 0.92 |
| P7–O27 | 1.537 | 1 | 1.508 | 0.61 | 0.92 |
| P5–O5 | 1.539 | 1 | 1.517 | 0.62 | 0.92 |
| P6–O16 | 1.539 | 1 | 1.508 | 0.62 | 0.92 |
| P8–O23 | 1.539 | 1 | 1.497 | 0.62 | 0.92 |
| P1–O25 | 1.540 | 1 | 1.485 | 0.62 | 0.92 |
| P2–O10 | 1.540 | 1 | 1.511 | 0.62 | 0.92 |
| P4–O7 | 1.540 | 1 | 1.513 | 0.62 | 0.92 |
| P7–O22 | 1.541 | 1 | 1.492 | 0.62 | 0.92 |
| P4–O12 | 1.542 | 1 | 1.481 | 0.62 | 0.93 |
| P6–O6 | 1.543 | 1 | 1.477 | 0.62 | 0.93 |
| P3–O8 | 1.544 | 1 | 1.483 | 0.62 | 0.93 |
| P4–O4 | 1.546 | 1 | 1.484 | 0.62 | 0.93 |
| P3–O13 | 1.547 | 1 | 1.467 | 0.62 | 0.93 |
| P8–O30 | 1.547 | 1 | 1.473 | 0.62 | 0.93 |
| P7–O24 | 1.549 | 1 | 1.460 | 0.62 | 0.93 |
| P8–O29 | 1.553 | 1 | 1.448 | 0.62 | 0.93 |
| P3–O11 | 1.563 | 1 | 1.417 | 0.63 | 0.94 |
| P5–O31 | 1.569 | 1 | 1.409 | 0.63 | 0.94 |
| Sc1–O2 | 2.002 | 1 | 0.585 | 1.00 | 1.00 |
| Sc1–O1 | 2.028 | 1 | 0.574 | 1.01 | 1.01 |
| Sc3–O18 | 2.038 | 1 | 0.539 | 1.02 | 1.02 |
| Sc2–O6 | 2.043 | 1 | 0.546 | 1.02 | 1.02 |
| Sc2–O11 | 2.047 | 1 | 0.550 | 1.02 | 1.02 |
| Sc4–O28 | 2.059 | 1 | 0.517 | 1.03 | 1.03 |
| Sc3–O24 | 2.062 | 1 | 0.515 | 1.03 | 1.03 |
| Sc3–O29 | 2.068 | 1 | 0.523 | 1.03 | 1.03 |
| Sc2–O9 | 2.070 | 1 | 0.501 | 1.03 | 1.03 |
| Sc2–O13 | 2.071 | 1 | 0.499 | 1.04 | 1.04 |
| Sc4–O25 | 2.073 | 1 | 0.498 | 1.04 | 1.04 |
| Sc3–O17 | 2.077 | 1 | 0.509 | 1.04 | 1.04 |
| Sc4–O23 | 2.089 | 1 | 0.480 | 1.04 | 1.04 |
| Sc4–O15 | 2.094 | 1 | 0.475 | 1.05 | 1.05 |
| Sc3–O30 | 2.099 | 1 | 0.477 | 1.05 | 1.05 |
| Sc4–O27 | 2.104 | 1 | 0.471 | 1.05 | 1.05 |
| Sc4–O22 | 2.105 | 1 | 0.462 | 1.05 | 1.05 |
| Sc2–O12 | 2.144 | 1 | 0.423 | 1.07 | 1.07 |
| Sc1–O8 | 2.167 | 1 | 0.386 | 1.08 | 1.08 |
| Sc1–O7 | 2.174 | 1 | 0.413 | 1.07 | 1.11 |
| Sc1–O14 | 2.197 | 1 | 0.367 | 1.10 | 1.10 |
| Sc1–O4 | 2.223 | 1 | 0.374 | 1.09 | 1.13 |
| Sc3–O31 | 2.389 | 1 | 0.233 | 1.17 | 1.22 |
| Sc2–O31 | 2.425 | 1 | 0.214 | 1.19 | 1.24 |
| Ca4–O16 | 2.210 | 1 | 0.363 | 1.10 | 1.10 |
| Ca2–O32 | 2.247 | 1 | 0.322 | 1.12 | 1.12 |
| Ca3–O4 | 2.287 | 1 | 0.290 | 1.14 | 1.14 |
| Ca4–O19 | 2.289 | 1 | 0.301 | 1.14 | 1.14 |
| Ca3–O26 | 2.308 | 1 | 0.286 | 1.15 | 1.15 |
| Ca6–O20 | 2.310 | 1 | 0.278 | 1.16 | 1.16 |
| Ca2–O7 | 2.315 | 1 | 0.278 | 1.16 | 1.16 |
| Ca3–O16 | 2.318 | 1 | 0.286 | 1.16 | 1.16 |
| Ca4–O5 | 2.319 | 1 | 0.288 | 1.16 | 1.16 |
| Ca6–O10 | 2.324 | 1 | 0.278 | 1.16 | 1.16 |
| Ca2–O21 | 2.330 | 1 | 0.254 | 1.17 | 1.17 |
| Ca5–O19 | 2.332 | 1 | 0.261 | 1.17 | 1.17 |
| Ca1–O10 | 2.345 | 1 | 0.267 | 1.17 | 1.17 |
| Ca1–O20 | 2.350 | 1 | 0.260 | 1.18 | 1.18 |
| Ca5–O26 | 2.354 | 1 | 0.252 | 1.18 | 1.18 |
| Ca6–O32 | 2.360 | 1 | 0.257 | 1.18 | 1.18 |
| Ca5–O27 | 2.377 | 1 | 0.240 | 1.19 | 1.19 |
| Ca1–O3 | 2.380 | 1 | 0.237 | 1.19 | 1.19 |
| Ca4–O12 | 2.381 | 1 | 0.242 | 1.19 | 1.19 |
| Ca2–O10 | 2.387 | 1 | 0.241 | 1.19 | 1.19 |
| Ca6–O22 | 2.400 | 1 | 0.235 | 1.20 | 1.20 |
| Ca6–O29 | 2.404 | 1 | 0.222 | 1.20 | 1.20 |
| Ca2–O11 | 2.433 | 1 | 0.213 | 1.22 | 1.22 |
| Ca3–O8 | 2.447 | 1 | 0.217 | 1.22 | 1.22 |
| Ca3–O14 | 2.463 | 1 | 0.198 | 1.23 | 1.23 |
| Ca1–O25 | 2.464 | 1 | 0.208 | 1.23 | 1.23 |
| Ca2–O3 | 2.467 | 1 | 0.187 | 1.23 | 1.23 |
| Ca3–O6 | 2.485 | 1 | 0.190 | 1.24 | 1.24 |
| Ca5–O30 | 2.492 | 1 | 0.186 | 1.25 | 1.25 |
| Ca4–O31 | 2.498 | 1 | 0.193 | 1.25 | 1.25 |
| Ca1–O15 | 2.504 | 1 | 0.184 | 1.23 | 1.28 |
| Ca6–O24 | 2.521 | 1 | 0.178 | 1.24 | 1.29 |
| Ca5–O17 | 2.535 | 1 | 0.163 | 1.27 | 1.27 |
| Ca1–O21 | 2.536 | 1 | 0.176 | 1.24 | 1.29 |
| Ca4–O9 | 2.540 | 1 | 0.183 | 1.24 | 1.30 |
| Ca3–O13 | 2.570 | 1 | 0.157 | 1.26 | 1.31 |
| Ca1–O21 | 2.597 | 1 | 0.148 | 1.27 | 1.32 |
| Ca5–O16 | 2.599 | 1 | 0.144 | 1.27 | 1.33 |
| Ca5–O23 | 2.603 | 1 | 0.144 | 1.28 | 1.33 |
| Ca1–O32 | 2.623 | 1 | 0.139 | 1.29 | 1.34 |
| Ca4–O5 | 2.647 | 1 | 0.143 | 1.30 | 1.35 |
| Ca5–O5 | 2.708 | 1 | 0.101 | 1.33 | 1.38 |
| Ca6–O28 | 2.765 | 1 | 0.098 | 1.35 | 1.41 |
| Ca4–P5 | 2.802 | 1 | 0.138 | 1.32 | 1.49 |

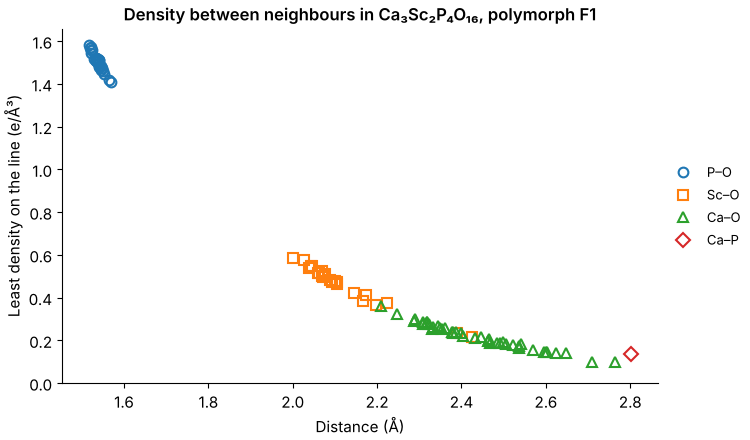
The least electron density on the straight line between each pair of neighbours, against their distance.

This is the density in e/Å³ along the densest contact of each pair of elements, against the share of the way from the first atom to the second.

| Share | P–O, 1.52 Å | Sc–O, 2.00 Å | Ca–O, 2.21 Å | Ca–P, 2.80 Å |
| --- | --- | --- | --- | --- |
| 0.15 | 44.9 | 11.9 | 8.38 | 5.77 |
| 0.20 | 17.7 | 7.46 | 5.45 | 3.73 |
| 0.25 | 6.81 | 5.34 | 3.82 | 1.92 |
| 0.30 | 2.98 | 3.3 | 2.3 | 0.881 |
| 0.35 | 1.82 | 1.88 | 1.28 | 0.402 |
| 0.40 | 1.58 | 1.08 | 0.711 | 0.206 |
| 0.45 | 1.66 | 0.697 | 0.444 | 0.143 |
| 0.50 | 1.88 | 0.585 | 0.363 | 0.143 |
| 0.55 | 2.21 | 0.651 | 0.41 | 0.177 |
| 0.60 | 2.66 | 0.879 | 0.577 | 0.24 |
| 0.65 | 3.26 | 1.3 | 0.906 | 0.329 |
| 0.70 | 4.05 | 2 | 1.49 | 0.437 |
| 0.75 | 5.02 | 3.07 | 2.47 | 0.573 |
| 0.80 | 6.19 | 4.61 | 4.01 | 0.967 |
| 0.85 | 8.88 | 6.51 | 6.1 | 3.85 |

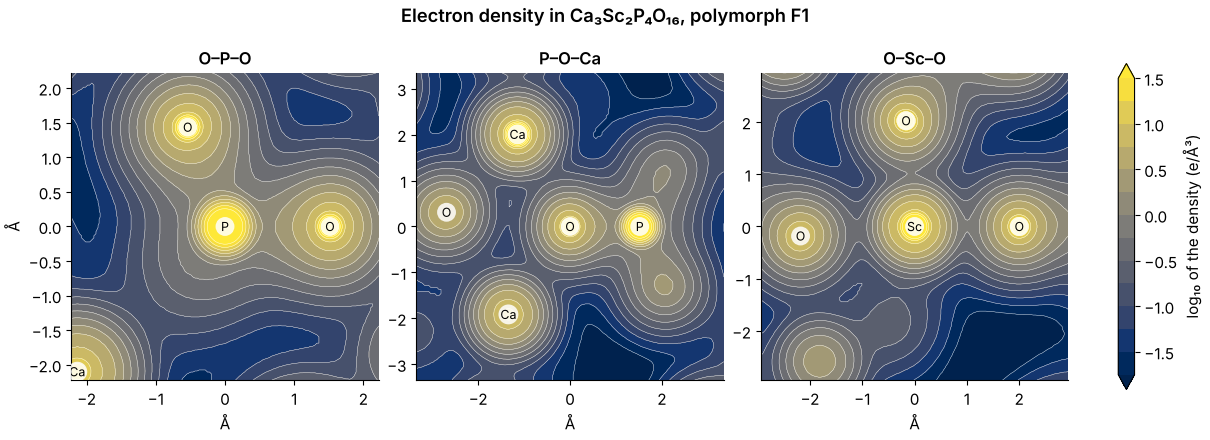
The density of all electrons in planes through O–P–O, P–O–Ca and O–Sc–O, with contours a quarter of a decade apart. Atoms within 0.35 Å of a plane are labelled.

The electron localisation function, ELF, is near 1 where electrons pair, 0.5 in a uniform gas, and near 0 between closed shells. It was found from the smooth valence orbitals on a grid of 30×54×90 points, so it is only qualitative near a nucleus, and means nothing inside the cores. These are its values along the same lines.

| Share | P–O | Sc–O | Ca–O | Ca–P |
| --- | --- | --- | --- | --- |
| 0.25 | 0.31 | 0.86 | 0.86 | 0.85 |
| 0.30 | 0.52 | 0.85 | 0.85 | 0.73 |
| 0.35 | 0.69 | 0.71 | 0.71 | 0.37 |
| 0.40 | 0.79 | 0.42 | 0.42 | 0.08 |
| 0.45 | 0.83 | 0.18 | 0.16 | 0.04 |
| 0.50 | 0.85 | 0.14 | 0.09 | 0.06 |
| 0.55 | 0.85 | 0.29 | 0.21 | 0.12 |
| 0.60 | 0.84 | 0.57 | 0.53 | 0.19 |
| 0.65 | 0.82 | 0.78 | 0.79 | 0.26 |
| 0.70 | 0.76 | 0.84 | 0.86 | 0.28 |
| 0.75 | 0.67 | 0.83 | 0.86 | 0.23 |

| Pair | Mean ELF where the density is least |
| --- | --- |
| P–O | 0.79 |
| Sc–O | 0.13 |
| Ca–O | 0.06 |
| Ca–P | 0.04 |

Its maxima above 0.6 that lie over 0.45 Å from every nucleus mark bonding pairs, lone pairs, or the closed outer shell of an anion or a cation. One this close to a heavy atom can lie inside its core. In a void with almost no density the function is unreliable. Those over 0.5 Å beyond the nearest atom's covalent radius aren't listed. This is the highest beside each site.

| Nearest site | ELF | Fractional position | Distance (Å) | Next nearest | Its distance (Å) |
| --- | --- | --- | --- | --- | --- |
| Sc2 | 0.88 | 0.067 0.926 0.111 | 0.55 | O31 | 1.93 |
| Sc3 | 0.88 | 0.067 0.889 0.889 | 0.58 | O31 | 1.85 |
| Sc1 | 0.88 | 0.467 0.389 0.356 | 0.53 | O1 | 1.80 |
| O18 | 0.88 | 0.633 0.019 0.867 | 0.63 | P5 | 1.95 |
| O7 | 0.88 | 0.100 0.130 0.333 | 0.60 | Ca2 | 1.73 |
| Ca3 | 0.88 | 0.467 0.481 0.122 | 0.59 | O4 | 2.06 |
| Sc4 | 0.88 | 0.600 0.389 0.667 | 0.50 | O22 | 1.66 |
| Ca6 | 0.88 | 0.000 0.981 0.611 | 0.63 | O10 | 1.94 |
| O4 | 0.88 | 0.100 0.481 0.200 | 0.63 | P4 | 1.97 |
| Ca1 | 0.88 | 0.533 0.741 0.544 | 0.60 | O20 | 2.08 |
| O9 | 0.88 | 0.600 0.056 0.100 | 0.63 | P5 | 1.84 |
| O8 | 0.87 | 0.667 0.574 0.311 | 0.61 | P3 | 1.88 |
| O32 | 0.87 | 0.133 0.056 0.467 | 0.61 | Ca2 | 1.75 |
| Ca4 | 0.87 | 0.000 0.278 0.989 | 0.59 | O16 | 1.91 |
| Ca5 | 0.87 | 0.500 0.426 0.889 | 0.61 | O5 | 2.14 |
| O11 | 0.87 | 0.867 0.852 0.289 | 0.63 | P3 | 1.87 |
| Ca2 | 0.87 | 0.033 0.963 0.356 | 0.61 | O3 | 2.04 |
| O24 | 0.87 | 0.233 0.074 0.811 | 0.60 | P7 | 1.90 |
| O14 | 0.87 | 0.600 0.278 0.211 | 0.61 | P4 | 1.95 |
| O25 | 0.87 | 0.167 0.556 0.611 | 0.60 | P1 | 1.87 |
| O5 | 0.87 | 0.333 0.259 0.000 | 0.63 | P5 | 1.95 |
| O30 | 0.87 | 0.367 0.704 0.844 | 0.61 | P8 | 1.92 |
| O23 | 0.87 | 0.733 0.593 0.700 | 0.59 | P8 | 1.90 |
| O15 | 0.87 | 0.667 0.463 0.500 | 0.64 | P1 | 1.91 |
| O10 | 0.87 | 0.800 0.981 0.500 | 0.57 | Ca2 | 1.87 |
| O3 | 0.87 | 0.300 0.889 0.356 | 0.62 | Ca2 | 1.88 |
| O1 | 0.87 | 0.700 0.222 0.422 | 0.61 | P2 | 1.85 |
| O12 | 0.87 | 0.167 0.130 0.144 | 0.60 | P4 | 1.87 |
| O31 | 0.87 | 0.200 0.907 0.022 | 0.64 | P5 | 1.92 |
| O27 | 0.87 | 0.333 0.407 0.789 | 0.61 | Ca5 | 1.83 |
| O26 | 0.87 | 0.333 0.537 0.978 | 0.59 | Ca5 | 1.78 |
| O17 | 0.87 | 0.733 0.685 0.911 | 0.65 | P6 | 1.90 |
| O29 | 0.87 | 0.833 0.889 0.711 | 0.58 | Ca6 | 1.87 |
| O22 | 0.87 | 0.867 0.352 0.667 | 0.62 | Sc4 | 1.72 |
| O21 | 0.87 | 0.933 0.759 0.433 | 0.60 | Ca2 | 1.90 |
| O20 | 0.87 | 0.300 0.907 0.656 | 0.59 | Ca6 | 1.79 |
| O16 | 0.87 | 0.800 0.407 0.000 | 0.59 | Ca4 | 1.74 |
| O13 | 0.87 | 0.300 0.870 0.178 | 0.63 | Sc2 | 1.67 |
| O19 | 0.87 | 0.867 0.407 0.856 | 0.61 | Ca5 | 1.90 |
| O6 | 0.87 | 0.767 0.704 0.100 | 0.61 | P6 | 1.91 |
| O2 | 0.87 | 0.067 0.444 0.389 | 0.61 | Sc1 | 1.90 |
| O28 | 0.87 | 0.433 0.278 0.589 | 0.59 | Sc4 | 1.59 |
| P7 | 0.85 | 0.100 0.185 0.789 | 0.78 | O24 | 0.78 |

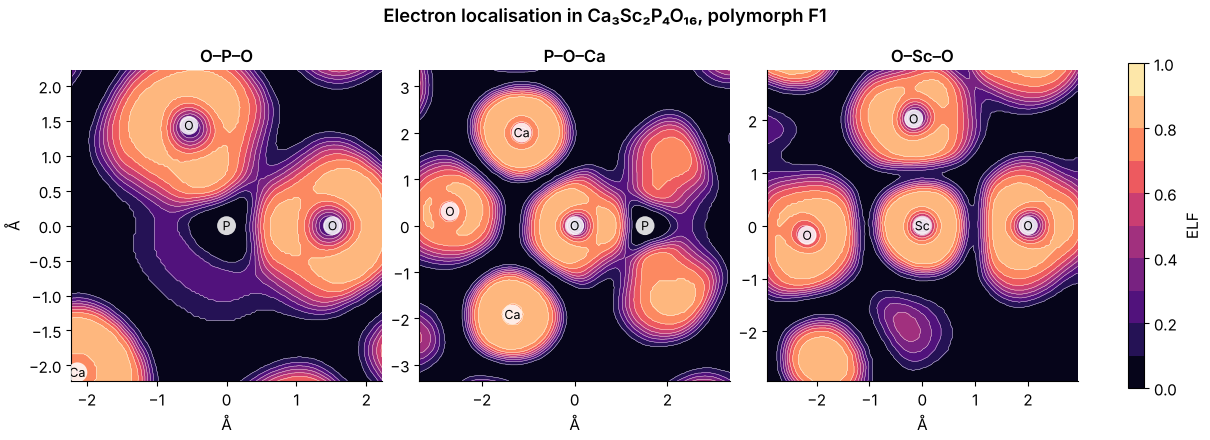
The electron localisation function of the valence electrons in planes through O–P–O, P–O–Ca and O–Sc–O. Atoms within 0.35 Å of a plane are labelled, and values inside their cores mean nothing. Any specks or ragged edges where the density is low are numerical noise.

VASP averages an electron's electrostatic energy in the smooth density over a small sphere round each nucleus. Between atoms of one element, a lower energy tends to bind the core electrons more tightly. It isn't a core level, which also feels exchange and correlation, and the true shape of the atom's own shells inside its sphere. So calculated core levels can split by more or less. These are VASP's values in eV, with the atoms in order of atomic number.

```
 average (electrostatic) potential at core
       1-119.2774       2-119.0328       3-119.0981       4-119.2532       5-118.8723
       6-119.5789       7-119.1686       8-119.2685       9-119.1663      10-118.9981
      11-119.5467      12-119.4310      13-119.4211      14-119.2085      15-119.1364
      16-119.3305      17-119.3836      18-119.1272      19-119.0386      20-118.8506
      21-118.7844      22-119.2061      23-119.0565      24-119.2759      25-118.9686
      26-119.1769      27-119.1919      28-119.2678      29-119.2820      30-119.1663
      31-119.8508      32-118.9255      33-134.3772      34-134.4532      35-134.7941
      36-134.6685      37-134.6567      38-134.6901      39-134.5876      40-134.5107
      41 -97.7497      42 -97.5049      43 -97.7761      44 -97.5900      45 -97.8752
      46 -97.6925      47-103.0100      48-103.2548      49-102.9479      50-102.6427
```

| Site | Energy at the core (eV) | Below the element's mean (eV) | Madelung potential of the Bader charges (V) | Of the nominal charges (V) |
| --- | --- | --- | --- | --- |
| Ca1 | -97.750 | +0.05 | -16.40 | -20.97 |
| Ca2 | -97.505 | -0.19 | -18.36 | -23.34 |
| Ca3 | -97.776 | +0.08 | -16.87 | -20.88 |
| Ca4 | -97.590 | -0.11 | -15.66 | -19.48 |
| Ca5 | -97.875 | +0.18 | -17.72 | -22.09 |
| Ca6 | -97.692 | -0.01 | -17.37 | -22.05 |
| Sc1 | -103.010 | +0.05 | -24.05 | -32.45 |
| Sc2 | -103.255 | +0.29 | -24.36 | -32.37 |
| Sc3 | -102.948 | -0.02 | -24.44 | -32.71 |
| Sc4 | -102.643 | -0.32 | -25.69 | -34.50 |
| P1 | -134.377 | -0.22 | -44.91 | -59.78 |
| P2 | -134.453 | -0.14 | -45.29 | -60.60 |
| P3 | -134.794 | +0.20 | -44.34 | -58.94 |
| P4 | -134.668 | +0.08 | -44.40 | -58.78 |
| P5 | -134.657 | +0.06 | -43.78 | -57.89 |
| P6 | -134.690 | +0.10 | -44.58 | -59.04 |
| P7 | -134.588 | 0.00 | -44.91 | -59.57 |
| P8 | -134.511 | -0.08 | -45.16 | -60.17 |
| O1 | -119.277 | +0.08 | +21.22 | +28.44 |
| O2 | -119.033 | -0.17 | +21.74 | +29.42 |
| O3 | -119.098 | -0.10 | +21.90 | +28.32 |
| O4 | -119.253 | +0.06 | +21.94 | +29.35 |
| O5 | -118.872 | -0.33 | +21.66 | +28.49 |
| O6 | -119.579 | +0.38 | +22.50 | +30.27 |
| O7 | -119.169 | -0.03 | +21.47 | +28.72 |
| O8 | -119.269 | +0.07 | +22.02 | +29.44 |
| O9 | -119.166 | -0.03 | +21.95 | +30.03 |
| O10 | -118.998 | -0.20 | +21.39 | +27.10 |
| O11 | -119.547 | +0.35 | +21.96 | +29.51 |
| O12 | -119.431 | +0.23 | +22.44 | +30.16 |
| O13 | -119.421 | +0.22 | +21.90 | +29.55 |
| O14 | -119.209 | +0.01 | +21.78 | +29.12 |
| O15 | -119.136 | -0.06 | +22.04 | +29.17 |
| O16 | -119.331 | +0.13 | +22.29 | +28.90 |
| O17 | -119.384 | +0.19 | +22.07 | +29.53 |
| O18 | -119.127 | -0.07 | +22.14 | +30.25 |
| O19 | -119.039 | -0.16 | +22.25 | +28.89 |
| O20 | -118.851 | -0.35 | +21.72 | +27.97 |
| O21 | -118.784 | -0.41 | +21.48 | +27.42 |
| O22 | -119.206 | +0.01 | +21.80 | +28.84 |
| O23 | -119.056 | -0.14 | +21.40 | +28.29 |
| O24 | -119.276 | +0.08 | +22.24 | +29.67 |
| O25 | -118.969 | -0.23 | +21.69 | +28.82 |
| O26 | -119.177 | -0.02 | +22.06 | +28.73 |
| O27 | -119.192 | -0.01 | +21.80 | +28.84 |
| O28 | -119.268 | +0.07 | +21.91 | +28.85 |
| O29 | -119.282 | +0.08 | +21.31 | +28.36 |
| O30 | -119.166 | -0.03 | +21.48 | +28.66 |
| O31 | -119.851 | +0.65 | +22.84 | +30.84 |
| O32 | -118.925 | -0.27 | +21.02 | +26.73 |

The Madelung potentials are Ewald sums over point charges at the other nuclei. A higher one binds electrons more tightly, but it leaves out the atom's own charge and the shapes of its neighbours, so it need not follow small shifts. Their energy, E = ½ Σ qV, is -27.85 eV per atom with the Bader charges and -48.81 with the nominal ones.

## Elastic constants of Ca3Sc2P4O16, polymorph F1

The elastic tensor says how hard the crystal is to deform in each way, and so whether it is mechanically stable, how stiff a polycrystal or a film of it would be, and how fast sound travels in it. It is found here by straining the cell a little, relaxing the atoms and reading the stress.

The values are for this polymorph's structure F1-1.

### The set-up

The calculations are in VASP, with the projector augmented-wave method, plane waves up to 600 eV and r²SCAN+rVV10. The cell has 50 atoms, and its k-mesh is 4×2×1, centred on Γ. There is no spin polarisation or spin–orbit coupling. Every distorted cell keeps that mesh and the same Fourier grids, of which the finer is 72×128×216, so that the errors of the grids cancel between cells. VASP calculates one fixed geometry at a time, which is called a point, and a quasi-Newton optimiser outside it moves the atoms between points, with a first guess at the curvatures that it corrects as it goes. The first point of a run starts from rough orbitals in PBE.

These settings move the minimum a little, so the cell was relaxed again, from where an earlier relaxation had ended, and then the atoms alone. The points' volumes were 631.02, 643.72, 631.65, 631.51, 631.51, 631.51 and 631.51 Å³. The second is a deliberate change, which tests the stress against the energy. A soft crystal's stress depends strongly on where its atoms sit, so the limit on forces is 3 meV/Å, or 6 after eight points. VASP's input for the last of these points was:

```
ENCUT = 600
PREC = Normal
LASPH = True
GGA_COMPAT = False
LMAXMIX = 6
LREAL = False
ISIF = 2
ALGO = Normal
EDIFF = 2.5e-06
NELM = 100
NELMIN = 5
NBANDS = 213
ISMEAR = 0
SIGMA = 0.03
NGXF = 72
NGYF = 128
NGZF = 216
NGX = 32
NGY = 54
NGZ = 96
AMIX = 0.4
AMIX_MAG = 0.6
BMIX_MAG = 0.3
AMIN = 0.1
METAGGA = R2SCAN
LUSE_VDW = True
IVDW_NL = 2
BPARAM = 11.95
CPARAM = 0.0093
```

At the first point the electrons settled in these cycles, whose columns are the step, the energy in eV, its change, the change of the band energy, the number of evaluations, and the residuals of the orbitals and of the density:

```
DAV:   1    -0.538654853614E+03   -0.53865E+03   -0.10305E+01  4416   0.192E+01    0.336E+00
DAV:   2    -0.538609957322E+03    0.44896E-01   -0.93457E-01  4832   0.667E+00    0.273E+00
DAV:   3    -0.538605520630E+03    0.44367E-02   -0.15451E-01  5104   0.187E+00    0.208E+00
DAV:   4    -0.538606450062E+03   -0.92943E-03   -0.24693E-02  4824   0.100E+00    0.252E-01
DAV:   5    -0.538605410781E+03    0.10393E-02   -0.54264E-03  4840   0.470E-01    0.135E-01
DAV:   6    -0.538605492949E+03   -0.82167E-04   -0.26343E-03  4816   0.261E-01    0.824E-02
DAV:   7    -0.538605452023E+03    0.40925E-04   -0.23532E-04  4688   0.867E-02    0.537E-02
DAV:   8    -0.538605428876E+03    0.23148E-04   -0.16898E-04  4648   0.679E-02    0.156E-02
DAV:   9    -0.538605422525E+03    0.63506E-05   -0.18801E-05  3280   0.218E-02    0.790E-03
DAV:  10    -0.538605419740E+03    0.27848E-05   -0.26838E-06  2160   0.189E-02    0.317E-03
DAV:  11    -0.538605419659E+03    0.81280E-07   -0.16374E-05  3128   0.166E-02
```

For each point the next listing has VASP's last cycle, its energy in eV and its stress, and then the largest force. The stress is in kbar, in the order xx, yy, zz, xy, yz, zx, and is positive in compression. Below, stresses are multiplied by −0.1, to be in GPa and positive in tension, and are put in the order xx, yy, zz, yz, xz, xy.

```
point 1
DAV:  11    -0.538605419659E+03    0.81280E-07   -0.16374E-05  3128   0.166E-02
   1 F= -.53860542E+03 E0= -.53860542E+03  d E =-.193919E-17
  in kB      -3.22240    -3.03532    -3.22729     0.11860     0.02366     0.00425
  largest force 34.4 meV/Å
point 2
DAV:  23    -0.538545511489E+03    0.14951E-05   -0.36906E-06  1952   0.241E-02
   1 F= -.53854551E+03 E0= -.53854551E+03  d E =-.378359E-18
  in kB     -18.39105   -18.51483   -18.84210     0.19003     0.08008     0.22543
  largest force 79.0 meV/Å
point 3
DAV:  18    -0.538605730834E+03    0.20359E-05   -0.86461E-06  2440   0.186E-02
   1 F= -.53860573E+03 E0= -.53860573E+03  d E =-.373613E-35
  in kB      -4.10821    -4.18375    -4.13840    -0.04842     0.01364     0.01244
  largest force 20.9 meV/Å
point 4
DAV:  12    -0.538606397789E+03    0.18492E-05   -0.28278E-06  2096   0.133E-02
   1 F= -.53860640E+03 E0= -.53860640E+03  d E =-.154000E-31
  in kB      -3.50235    -3.50598    -3.49271    -0.00588     0.01971    -0.04207
  largest force 6.7 meV/Å
point 5
DAV:   5    -0.538606396346E+03   -0.82146E-07   -0.12049E-06  1696   0.949E-03
   1 F= -.53860640E+03 E0= -.53860640E+03  d E =-.109220E-30
  in kB      -3.49888    -3.48380    -3.46859    -0.00086     0.00089    -0.00668
  largest force 5.2 meV/Å
point 6
DAV:   7    -0.538606405256E+03    0.14665E-05   -0.13742E-05  3040   0.235E-02
   1 F= -.53860641E+03 E0= -.53860641E+03  d E =-.114732E-29
  in kB      -3.64773    -3.62577    -3.59891     0.04019     0.02817    -0.03863
  largest force 2.4 meV/Å
point 7
DAV:   5    -0.538606405539E+03   -0.54835E-07   -0.59474E-07  1584   0.661E-03
   1 F= -.53860641E+03 E0= -.53860641E+03  d E =-.416020E-29
  in kB      -3.64445    -3.61878    -3.60201     0.03890     0.03249    -0.04048
  largest force 3.1 meV/Å
```

The last point's cell, and its atoms' positions in Å and forces in eV/Å, follow. The atoms are in the order 32 O, 8 P, 6 Ca and 4 Sc.

```
  volume of cell :      631.51
      direct lattice vectors                 reciprocal lattice vectors
     4.920741771  0.000725366  0.001054450     0.203223132 -0.011075285 -0.000492775
     0.467667570  8.581348098 -0.000022141    -0.000015357  0.116532622 -0.008497351
     0.095695606  1.090530682 14.955359107    -0.000014329  0.000000953  0.066865685

 POSITION                                       TOTAL-FORCE (eV/Angst)
 -----------------------------------------------------------------------------------
      2.98576      2.29552      6.31550        -0.000468      0.000346      0.000727
      0.90977      4.40624      6.30397         0.000440     -0.000651     -0.002703
      2.45366      7.70379      5.36901        -0.000738     -0.000695      0.001397
      0.97700      3.78303      3.09619        -0.001024     -0.001092     -0.002670
      2.20973      2.98238     14.54365        -0.000006     -0.000102      0.002110
      4.67351      6.14625      1.27262         0.001342     -0.001885      0.000799
      0.69575      1.96989      4.65376        -0.000113      0.001488      0.001227
      3.06063      5.43891      4.38276         0.000744      0.000017     -0.000573
      3.19761      0.20594      1.05714        -0.001186      0.000243     -0.001072
      4.00303      9.02981      7.82752         0.000649      0.001460     -0.000375
      4.33869      7.57969      3.79586         0.000100      0.001904     -0.000318
      0.33118      1.45449      2.22802         0.000077      0.000124     -0.001006
      2.05708      7.09724      2.88059        -0.000814      0.001543     -0.000321
      3.56530      2.89109      3.44037        -0.000221      0.000046     -0.000493
      3.89409      4.87241      7.88774        -0.000017     -0.001806     -0.001163
      4.13093      3.95474      0.36781         0.000153      0.000425      0.001123
      4.66096      6.85453     13.71200        -0.000076     -0.000731      0.001181
      3.35189      1.00846     13.58184        -0.000350      0.001821      0.002304
      4.69587      3.84174     12.78455         0.000352      0.000628      0.000603
      2.18918      7.95698      9.76558         0.000298     -0.001722      0.001896
      5.19910      6.75108      6.99701        -0.000984      0.001354     -0.000202
      4.59799      3.23341     10.30898         0.000053      0.000725      0.001284
      3.43061      5.96658     10.70947        -0.000119      0.000015      0.000036
      0.74058      1.67518     11.86788        -0.000102      0.000210     -0.001376
      1.37581      5.25501      8.61775         0.001184     -0.000502      0.000815
      1.56892      4.85823      0.08298         0.000533     -0.000667     -0.001202
      1.84277      3.88958     11.40661         0.000044      0.000979     -0.001290
      2.38422      2.43646      8.82422        -0.000086     -0.000472      0.000878
      4.28000      8.27594     11.11578         0.000351     -0.000721     -0.000712
      2.14923      7.42461     12.23710        -0.000759     -0.000942     -0.000614
      1.54881      9.33586     14.82806         0.000527      0.000908      0.000031
      1.15324      0.87218      7.40169         0.000044     -0.000573     -0.000249
      0.38190      5.28301      7.44118         0.000098     -0.000236      0.000215
      2.50163      1.56052      7.57235         0.000228      0.000478     -0.000097
      2.94586      6.95899      4.13889         0.000198      0.000328      0.000024
      5.04745      2.51420      3.33118        -0.000802     -0.000420     -0.000576
      2.47003      1.47725     14.73017         0.000105      0.000201     -0.000555
      5.00944      5.19083      0.10747        -0.000263     -0.000201      0.000148
      0.49366      3.18330     11.61411         0.000323      0.000158     -0.000372
      2.99302      7.42416     10.94032        -0.000274     -0.000327      0.000156
      2.71406      7.07850      7.64915         0.000561     -0.000165      0.000293
      5.17461      8.73549      5.76890         0.000851      0.000100      0.000730
      2.76322      4.76676      2.05508        -0.000526     -0.000134     -0.001269
      4.83873      2.96565     14.89395        -0.000469     -0.000343      0.001412
      2.83123      5.20030     13.12917         0.000144     -0.000032     -0.000075
      0.10902      1.01126      9.51463         0.000188     -0.000374      0.000191
      2.14329      3.56158      4.97352        -0.001593      0.000453     -0.001438
      5.29392      7.94453      2.02222         0.000425     -0.002181      0.000197
      5.41241      8.57395     12.82068         0.000104      0.000774      0.000177
      2.89504      4.26374      9.62272         0.000876      0.000246      0.000768
 -----------------------------------------------------------------------------------
    total drift:                                0.002406      0.002067      0.001937
```

This is the unstrained structure of polymorph F1. Reduced by its symmetry, with the conventional cell in Å and degrees and one atom of each site, it is:

```
P1; a 4.921, b 8.594, c 14.995, α 85.8, β 89.6, γ 86.9
Ca 0.469 0.760 0.511
Ca 0.952 0.969 0.386
Ca 0.508 0.538 0.137
Ca 0.943 0.219 0.996
Ca 0.511 0.494 0.878
Ca 0.006 0.037 0.636
Sc 0.394 0.373 0.333
Sc 0.987 0.909 0.135
Sc 0.999 0.890 0.857
Sc 0.536 0.415 0.643
P 0.015 0.552 0.498
P 0.487 0.117 0.506
P 0.520 0.776 0.277
P 0.996 0.265 0.223
P 0.478 0.047 0.985
P 0.960 0.604 0.007
P 0.059 0.272 0.777
P 0.521 0.772 0.731
O 0.578 0.214 0.422
O 0.133 0.460 0.422
O 0.411 0.852 0.359
O 0.155 0.415 0.207
O 0.409 0.224 0.972
O 0.881 0.705 0.085
O 0.117 0.190 0.311
O 0.560 0.597 0.293
O 0.647 0.015 0.071
O 0.710 0.986 0.523
O 0.796 0.851 0.254
O 0.050 0.151 0.149
O 0.338 0.803 0.193
O 0.691 0.308 0.230
O 0.734 0.501 0.527
O 0.796 0.458 0.025
O 0.865 0.682 0.917
O 0.663 0.002 0.908
O 0.905 0.339 0.855
O 0.352 0.844 0.653
O 0.978 0.727 0.468
O 0.894 0.289 0.689
O 0.626 0.604 0.716
O 0.126 0.094 0.794
O 0.217 0.539 0.576
O 0.265 0.565 0.006
O 0.326 0.356 0.763
O 0.453 0.209 0.590
O 0.773 0.870 0.743
O 0.349 0.761 0.818
O 0.204 0.962 0.991
O 0.221 0.039 0.495
Ca has 6 to 8 O at 2.21–2.77 Å; Sc has 6 O at 2.00–2.42 Å; P has 4 O at 1.52–1.57 Å.
```

Tensors and directions refer to the frame that has x along a and y in the plane of a and b. In it the conventional cell's vectors, in Å, are:

```
a = 4.9207 0.0007 0.0011
b = 0.4677 8.5813 0.0000
c = 0.0957 1.0905 14.9554
```

### The strained cells

Hooke's law in Voigt's notation is σ = C ε, where the indices 1 to 6 stand for xx, yy, zz, yz, xz and xy, and a shear is the engineering strain, twice the tensor's entry. The symmetry of this cell leaves 21 independent constants. Each strain gives six stresses, and 6 strains fix them all. Each is taken with both signs, and half the difference of the two stresses is used, which cancels the stress at rest and the term of second order. In each run the first point has the atoms carried along by the strain, and the later ones relax them at a fixed cell. The last geometry is calculated again, from its own orbitals, since the stress settles later than the energy. The forces' change between such repeats is their noise, and can take them a little over the limit.

Strain 1 is ε₁ = 1%.

```
point 1
DAV:  10    -0.538543382387E+03    0.22048E-05   -0.28219E-06  2160   0.194E-02
   1 F= -.53854338E+03 E0= -.53854338E+03  d E =-.734690E-43
  in kB     -35.17886   -12.59028   -13.79985    -1.34218     0.30878     0.32817
  largest force 618.1 meV/Å
point 2
DAV:  13    -0.538580504788E+03   -0.12135E-05   -0.19339E-05  3392   0.220E-02
   1 F= -.53858050E+03 E0= -.53858050E+03  d E =-.220492E-29
  in kB     -15.56347    -8.15648    -8.42302    -0.46687    -0.50805     1.38863
  largest force 26.0 meV/Å
point 3
DAV:  11    -0.538580732841E+03    0.13845E-05   -0.18809E-05  3632   0.189E-02
   1 F= -.53858073E+03 E0= -.53858073E+03  d E =-.228964E-23
  in kB     -16.39822    -8.49108    -8.40597    -0.39381    -0.42254     1.32446
  largest force 8.3 meV/Å
point 4
DAV:   8    -0.538580783104E+03   -0.37333E-06   -0.42786E-06  2120   0.229E-02
   1 F= -.53858078E+03 E0= -.53858078E+03  d E =-.806342E-21
  in kB     -16.47352    -8.41593    -8.45687    -0.41774    -0.44210     1.30572
  largest force 4.2 meV/Å
point 5
DAV:  14    -0.538563031433E+03    0.38493E-06   -0.58042E-06  2256   0.157E-02
   1 F= -.53856303E+03 E0= -.53856303E+03  d E =-.928305E-19
  in kB     -16.95087    -8.08508    -9.22785    -0.75186    -1.33063     1.29546
  largest force 133.3 meV/Å
point 6
DAV:  14    -0.538580685429E+03    0.59683E-06   -0.24906E-06  2016   0.155E-02
   1 F= -.53858069E+03 E0= -.53858069E+03  d E =-.271033E-17
  in kB     -16.29338    -8.27088    -8.34105    -0.48954    -0.50050     1.32495
  largest force 8.5 meV/Å
point 7
DAV:  14    -0.538580767680E+03   -0.76616E-08   -0.11904E-06  1616   0.102E-02
   1 F= -.53858077E+03 E0= -.53858077E+03  d E =-.307706E-16
  in kB     -16.34636    -8.36412    -8.41189    -0.44733    -0.47081     1.31458
  largest force 2.8 meV/Å
point 8
DAV:  14    -0.538580767693E+03   -0.29540E-08   -0.28617E-08  1440   0.148E-03
   1 F= -.53858077E+03 E0= -.53858077E+03  d E =-.116996E-15
  in kB     -16.34700    -8.36726    -8.41196    -0.44672    -0.47302     1.31435
  largest force 2.6 meV/Å
```

The last point's cell, positions and forces are:

```
  volume of cell :      637.82
      direct lattice vectors                 reciprocal lattice vectors
     4.969949200  0.000725400  0.001054500     0.201211021 -0.011075287 -0.000492775
     0.472344300  8.581348100 -0.000022100    -0.000015206  0.116532622 -0.008497351
     0.096652600  1.090530700 14.955359100    -0.000014187  0.000000953  0.066865685

 POSITION                                       TOTAL-FORCE (eV/Angst)
 -----------------------------------------------------------------------------------
      2.98582      2.31060      6.31144         0.000185     -0.000815      0.000676
      0.91827      4.42778      6.29651        -0.000066     -0.000457      0.001781
      2.46913      7.69654      5.37149         0.000978      0.000135     -0.000365
      0.98673      3.77396      3.08822         0.000122      0.000684      0.000868
      2.23603      2.98113     14.54125         0.000482      0.000104     -0.001308
      4.72704      6.13561      1.27478        -0.001024      0.001531     -0.001885
      0.68235      1.97886      4.65964         0.000386     -0.000050      0.000153
      3.06996      5.44138      4.36403         0.000027      0.000244      0.000106
      3.23661      0.20215      1.05026         0.000735      0.000333      0.000185
      4.05566      9.05767      7.82336        -0.000466     -0.000028      0.000181
      4.35621      7.58151      3.79411         0.000309     -0.000523     -0.000654
      0.31313      1.45113      2.23496         0.000484      0.000672     -0.000544
      2.06201      7.11610      2.88147         0.000553     -0.000149      0.000077
      3.60642      2.90905      3.44029         0.001211     -0.000004     -0.000008
      3.97029      4.87599      7.91549         0.000380      0.000363      0.000034
      4.16108      3.95148      0.35932         0.001023      0.000833      0.000388
      4.71336      6.85515     13.71302         0.000715     -0.000795     -0.000781
      3.40138      1.01546     13.58030        -0.000539     -0.001114      0.000974
      4.74098      3.83475     12.77940        -0.000048      0.000076     -0.000122
      2.23697      7.95643      9.77249         0.000137      0.000125      0.000600
      5.25192      6.76413      7.01595         0.000116     -0.001385     -0.000344
      4.63451      3.22376     10.30602        -0.000473     -0.000082      0.000418
      3.45258      5.95730     10.73489        -0.000137      0.001202     -0.000619
      0.74280      1.67157     11.86073        -0.000519      0.000050      0.000024
      1.42138      5.26296      8.60529        -0.001376      0.000409     -0.000289
      1.56222      4.83054      0.08011        -0.001131      0.000379      0.000203
      1.83935      3.88902     11.39592        -0.001189     -0.000452     -0.000056
      2.38839      2.44650      8.81941         0.000383     -0.000537     -0.000128
      4.33034      8.26039     11.12254        -0.000904     -0.000141      0.000195
      2.17996      7.43843     12.24695         0.000342     -0.000241     -0.000275
      1.58701      9.33506     14.81864         0.000932      0.000599      0.001013
      1.18874      0.84911      7.40757         0.001474      0.000412      0.000449
      0.40180      5.29347      7.44948        -0.000816     -0.000289     -0.000054
      2.52509      1.56755      7.57190        -0.000669     -0.000981     -0.000438
      2.95900      6.96404      4.13311         0.000551      0.000074     -0.000455
      5.08577      2.51914      3.33306         0.000176      0.000653      0.000428
      2.50588      1.47707     14.72406         0.000331     -0.000242      0.000514
      5.05451      5.18023      0.10572         0.000597      0.000184      0.000480
      0.49077      3.18007     11.60635        -0.000006      0.000131     -0.000252
      3.03123      7.42286     10.95487        -0.000388      0.000204     -0.000653
      2.76267      7.08545      7.65243        -0.000513     -0.000013     -0.000306
      5.24635      8.72983      5.77489        -0.000290     -0.000130     -0.000150
      2.77877      4.76166      2.04147         0.000299     -0.000070      0.000285
      4.90438      2.95938     14.88937         0.000188      0.000243     -0.000156
      2.86024      5.18478     13.13032        -0.000211     -0.000294      0.000303
      0.12772      0.99356      9.51428        -0.000247      0.000130     -0.000057
      2.14556      3.56769      4.96490        -0.000220     -0.000251      0.000154
      5.32970      7.94017      2.02849        -0.000452     -0.000501      0.000617
      5.47117      8.57196     12.82336        -0.000703     -0.000425     -0.000608
      2.92892      4.26089      9.62581        -0.000731      0.000204     -0.000600
 -----------------------------------------------------------------------------------
    total drift:                                0.006045      0.000117      0.002828
```

Strain 1 reversed is ε₁ = −1%.

```
point 1
DAV:  11    -0.538541115219E+03    0.12566E-05   -0.41418E-06  2192   0.146E-02
   1 F= -.53854112E+03 E0= -.53854112E+03  d E =-.235528E-12
  in kB      29.78000     5.92076     7.19995     1.54517    -0.27443    -0.47197
  largest force 679.1 meV/Å
point 2
DAV:  13    -0.538577237455E+03    0.19665E-05   -0.26973E-06  2088   0.123E-02
   1 F= -.53857724E+03 E0= -.53857724E+03  d E =-.114303E-51
  in kB       7.47053    -0.02669     0.45573     0.81929     0.56080    -1.52949
  largest force 53.9 meV/Å
point 3
DAV:  13    -0.538575049387E+03    0.23232E-06   -0.29488E-06  2144   0.171E-02
   1 F= -.53857505E+03 E0= -.53857505E+03  d E =-.970190E-12
  in kB       8.64913     2.30299     1.74072     0.08147     0.50390    -1.71468
  largest force 87.9 meV/Å
point 4
DAV:  12    -0.538580010987E+03   -0.15910E-05   -0.20793E-05  3936   0.224E-02
   1 F= -.53858001E+03 E0= -.53858001E+03  d E =-.360084E-43
  in kB       9.87300     1.76699     1.99286     0.49865     0.63262    -1.47979
  largest force 20.6 meV/Å
point 5
DAV:  14    -0.538579568049E+03    0.17074E-06   -0.15354E-06  1880   0.959E-03
   1 F= -.53857957E+03 E0= -.53857957E+03  d E =-.557886E-43
  in kB      10.12820     2.11143     2.09232     0.46514     0.45810    -1.62000
  largest force 18.5 meV/Å
point 6
DAV:  14    -0.538580306420E+03   -0.18282E-06   -0.20913E-06  1840   0.141E-02
   1 F= -.53858031E+03 E0= -.53858031E+03  d E =-.179581E-42
  in kB       9.65767     1.61804     1.77296     0.47989     0.56373    -1.50192
  largest force 5.2 meV/Å
point 7
DAV:  14    -0.538580324806E+03    0.13427E-06   -0.14674E-06  1504   0.953E-03
   1 F= -.53858032E+03 E0= -.53858032E+03  d E =-.214514E-42
  in kB       9.58658     1.57042     1.69291     0.53289     0.55316    -1.55512
  largest force 3.6 meV/Å
point 8
DAV:  14    -0.538580330423E+03   -0.63628E-08   -0.41690E-07  1440   0.669E-03
   1 F= -.53858033E+03 E0= -.53858033E+03  d E =-.229435E-42
  in kB       9.59831     1.57180     1.70946     0.49698     0.54013    -1.53452
  largest force 2.3 meV/Å
point 9
DAV:  14    -0.538580330462E+03   -0.98953E-09   -0.11518E-08  1440   0.809E-04
   1 F= -.53858033E+03 E0= -.53858033E+03  d E =-.255573E-42
  in kB       9.59809     1.57191     1.71039     0.49684     0.54035    -1.53391
  largest force 1.3 meV/Å
```

The last point's cell, positions and forces are:

```
  volume of cell :      625.19
      direct lattice vectors                 reciprocal lattice vectors
     4.871534400  0.000725400  0.001054500     0.205275889 -0.011075285 -0.000492774
     0.462990900  8.581348100 -0.000022100    -0.000015513  0.116532622 -0.008497351
     0.094738600  1.090530700 14.955359100    -0.000014474  0.000000953  0.066865685

 POSITION                                       TOTAL-FORCE (eV/Angst)
 -----------------------------------------------------------------------------------
      2.98325      2.28422      6.32073         0.000111      0.000220     -0.000491
      0.90023      4.38826      6.30713        -0.000347     -0.000206      0.000278
      2.43371      7.70612      5.36940         0.000315      0.000127      0.000180
      0.96491      3.79074      3.10201         0.000029     -0.000458      0.000050
      2.18440      2.98486     14.54833         0.000312     -0.000404      0.000006
      4.62130      6.15514      1.27342         0.000096      0.000167     -0.000528
      0.70712      1.96134      4.64753        -0.000126     -0.000089      0.000073
      3.05068      5.43552      4.39818        -0.000295      0.000282      0.000076
      3.15675      0.20661      1.06314        -0.000411     -0.000031     -0.000896
      3.95066      9.00334      7.82842         0.000308     -0.000987     -0.000228
      4.31658      7.58080      3.79947         0.000428     -0.000640     -0.000074
      0.34802      1.45630      2.22065        -0.000138      0.000033      0.000205
      2.04831      7.07956      2.88161         0.000224      0.000097      0.000370
      3.52233      2.87128      3.43823        -0.000200      0.000134      0.000304
      3.82034      4.86435      7.86017        -0.000342      0.000824      0.000520
      4.10194      3.95803      0.37586        -0.000349      0.000276      0.000112
      4.60794      6.85680     13.71345         0.000432     -0.000367      0.000751
      3.30390      1.00568     13.58135        -0.000061     -0.000059      0.000394
      4.65512      3.84956     12.79064        -0.000165     -0.000116      0.000018
      2.14066      7.95718      9.75868         0.000095      0.000198     -0.000313
      5.14225      6.73830      6.98128        -0.000002      0.000233     -0.000337
      4.56446      3.24505     10.31251         0.000205      0.000333     -0.000285
      3.40883      5.97634     10.68265        -0.000185      0.000360      0.000196
      0.73936      1.67850     11.87346        -0.000086     -0.000130      0.000064
      1.33307      5.24535      8.62671         0.000387     -0.000079      0.000076
      1.57595      4.88704      0.08524        -0.000382     -0.000317      0.000061
      1.84976      3.88892     11.41732         0.000485     -0.000029      0.000131
      2.38579      2.42460      8.83222         0.000063      0.000158      0.000269
      4.22846      8.29171     11.10963        -0.000006     -0.000099     -0.000160
      2.11781      7.40938     12.22675         0.000339      0.000234     -0.000087
      1.51091      9.33735     14.83238         0.000092      0.000143     -0.000007
      1.11791      0.89988      7.39793        -0.001200     -0.000340      0.000079
      0.36251      5.27203      7.43204         0.000209     -0.000446      0.000158
      2.47900      1.55525      7.57340         0.001048     -0.000248     -0.000738
      2.92943      6.95334      4.14548        -0.000153     -0.000319      0.000089
      5.00735      2.50826      3.32819        -0.000030      0.000186     -0.000023
      2.43442      1.47791     14.73457         0.000323      0.000300     -0.000208
      4.96481      5.20207      0.11011        -0.000011      0.000385      0.000182
      0.49940      3.18675     11.62206         0.000097      0.000118      0.000107
      2.95431      7.42533     10.92570        -0.000311      0.000100     -0.000117
      2.66933      7.07025      7.64815         0.000151      0.000192      0.000152
      5.10683      8.74040      5.76426         0.000009      0.000076      0.000100
      2.74725      4.76937      2.06783        -0.000428      0.000004     -0.000012
      4.77421      2.97183     14.89923        -0.000182      0.000166     -0.000043
      2.80273      5.21388     13.12929         0.000050      0.000145      0.000078
      0.08839      1.02951      9.51544         0.000155     -0.000142     -0.000222
      2.13935      3.55584      4.98107        -0.000362     -0.000179     -0.000180
      5.25449      7.94832      2.01849        -0.000060     -0.000414     -0.000119
      5.35465      8.57667     12.81811         0.000025      0.000443     -0.000200
      2.86357      4.26620      9.61977        -0.000152      0.000171      0.000191
 -----------------------------------------------------------------------------------
    total drift:                                0.000978     -0.000277     -0.001233
```

Strain 2 is ε₂ = 1%.

```
point 1
DAV:  10    -0.538542942979E+03    0.13595E-05   -0.17322E-05  2952   0.253E-02
   1 F= -.53854294E+03 E0= -.53854294E+03  d E =-.235097E-11
  in kB     -12.60131   -35.59243   -13.19715     0.09066     0.01622     0.75452
  largest force 604.9 meV/Å
point 2
DAV:  13    -0.538577322914E+03   -0.53278E-07   -0.25781E-06  2024   0.127E-02
   1 F= -.53857732E+03 E0= -.53857732E+03  d E =-.100836E-22
  in kB      -8.21690   -16.98948    -9.64332    -0.22675    -0.86171     0.75353
  largest force 27.1 meV/Å
point 3
DAV:  12    -0.538577695006E+03    0.13897E-05   -0.23933E-06  2128   0.103E-02
   1 F= -.53857770E+03 E0= -.53857770E+03  d E =-.156208E-19
  in kB      -8.45845   -17.89840    -9.48883    -0.23966    -0.80352     0.88452
  largest force 20.3 meV/Å
point 4
DAV:  11    -0.538577982050E+03    0.18793E-05   -0.38284E-06  2096   0.171E-02
   1 F= -.53857798E+03 E0= -.53857798E+03  d E =-.115943E-18
  in kB      -8.51494   -18.24523    -9.60070    -0.23831    -0.72815     0.75996
  largest force 5.4 meV/Å
point 5
DAV:  14    -0.538577989336E+03   -0.80152E-07   -0.54773E-07  1584   0.619E-03
   1 F= -.53857799E+03 E0= -.53857799E+03  d E =-.194693E-18
  in kB      -8.50053   -18.09280    -9.64576    -0.22224    -0.76360     0.79067
  largest force 4.9 meV/Å
point 6
DAV:  14    -0.538577990288E+03   -0.28638E-07   -0.27925E-07  1560   0.455E-03
   1 F= -.53857799E+03 E0= -.53857799E+03  d E =-.306465E-18
  in kB      -8.46255   -18.07538    -9.61320    -0.25189    -0.78322     0.80674
  largest force 2.1 meV/Å
point 7
DAV:  14    -0.538577990367E+03   -0.64756E-09   -0.13885E-08  1440   0.105E-03
   1 F= -.53857799E+03 E0= -.53857799E+03  d E =-.390166E-18
  in kB      -8.46291   -18.07586    -9.61295    -0.25219    -0.78290     0.80672
  largest force 2.1 meV/Å
```

The last point's cell, positions and forces are:

```
  volume of cell :      637.82
      direct lattice vectors                 reciprocal lattice vectors
     4.920741800  0.000732700  0.001054500     0.203223131 -0.010965630 -0.000492775
     0.467667600  8.667161600 -0.000022100    -0.000015359  0.115378833 -0.008497351
     0.095695600  1.101436000 14.955359100    -0.000014329  0.000000944  0.066865685

 POSITION                                       TOTAL-FORCE (eV/Angst)
 -----------------------------------------------------------------------------------
      2.97191      2.32819      6.31300         0.000344      0.000213      0.000288
      0.91373      4.48288      6.29278        -0.000172     -0.000059      0.000454
      2.45052      7.76045      5.37138        -0.000053      0.000394      0.000347
      0.98613      3.79262      3.08696        -0.000223     -0.000041      0.000240
      2.21583      2.99665     14.55837         0.000220      0.000632     -0.000179
      4.68769      6.19853      1.27502         0.000078      0.000119     -0.000657
      0.68635      2.00097      4.66852         0.000055      0.000001     -0.000647
      3.05323      5.49718      4.36947         0.000085     -0.000458      0.000142
      3.19908      0.18855      1.05064        -0.000293      0.000188     -0.000349
      4.00316      9.13365      7.81371        -0.000042     -0.000779     -0.000281
      4.33571      7.64420      3.79643        -0.000152      0.000452     -0.000275
      0.31167      1.45712      2.24706        -0.000111      0.000080      0.000300
      2.05326      7.17028      2.87917         0.000188      0.000135      0.000106
      3.56707      2.93450      3.44333         0.000614     -0.000670      0.000465
      3.90514      4.93045      7.89265        -0.000232      0.000292     -0.000325
      4.13654      4.00668      0.35678         0.000165     -0.000036      0.000308
      4.66446      6.93412     13.71327        -0.000092     -0.000152      0.000098
      3.33681      1.01469     13.57199        -0.000157      0.000224      0.000484
      4.70081      3.87000     12.78713         0.000168      0.000169     -0.000305
      2.19021      8.03870      9.76514        -0.000265     -0.000110     -0.000028
      5.20119      6.82360      7.01588         0.000216      0.000223      0.000213
      4.60187      3.26899     10.30814         0.000253      0.000176     -0.000163
      3.40464      6.02869     10.71276         0.000089      0.000086      0.000094
      0.72433      1.69351     11.86442        -0.000278     -0.001188      0.000156
      1.38952      5.30825      8.61366        -0.000229      0.000074      0.000181
      1.57360      4.90482      0.07269         0.000545      0.000045      0.000122
      1.84997      3.90699     11.40854         0.000140      0.000447     -0.000015
      2.39843      2.46254      8.82164         0.000564      0.000076      0.000771
      4.28270      8.33649     11.11464        -0.001087     -0.000258     -0.000172
      2.14360      7.50787     12.23846        -0.000208     -0.000602     -0.000225
      1.54005      9.44101     14.82838        -0.000131     -0.000284      0.000172
      1.15309      0.89207      7.40700        -0.000385      0.000501      0.000111
      0.38992      5.34821      7.44192         0.000489     -0.000313     -0.000477
      2.50216      1.58321      7.56899        -0.000031     -0.000123     -0.000052
      2.94252      7.01989      4.13626         0.000649      0.000861      0.000044
      5.04394      2.53360      3.33829        -0.000454      0.000931     -0.000158
      2.46697      1.48760     14.72824         0.000148     -0.000979     -0.001741
      5.01512      5.24628      0.10306        -0.000013     -0.000261      0.001249
      0.49543      3.20707     11.61509         0.000956      0.000554     -0.000095
      2.98646      7.49504     10.94174         0.000262      0.000492     -0.000073
      2.72757      7.15595      7.65916        -0.000019      0.000135     -0.000110
      5.19241      8.81267      5.76750         0.000060      0.000134      0.000069
      2.76390      4.81381      2.05267        -0.001466      0.000052     -0.000923
      4.83595      3.00744     14.91041        -0.000121     -0.000482     -0.000119
      2.84115      5.25815     13.11637         0.000452     -0.000018     -0.000114
      0.10332      1.02168      9.51794         0.000031     -0.000275     -0.000207
      2.13881      3.60218      4.97318        -0.000615      0.000092     -0.000412
      5.28909      8.01618      2.01835         0.000327     -0.001729      0.001066
      5.40560      8.66560     12.82238        -0.000746      0.001383      0.000158
      2.89883      4.30293      9.61914         0.000477     -0.000343      0.000469
 -----------------------------------------------------------------------------------
    total drift:                                0.001135      0.002983     -0.002138
```

Strain 2 reversed is ε₂ = −1%.

```
point 1
DAV:  11    -0.538539747597E+03    0.11130E-05   -0.10550E-05  2464   0.162E-02
   1 F= -.53853975E+03 E0= -.53853975E+03  d E =-.764479E-38
  in kB       5.86995    30.58280     6.55705    -0.01130    -0.00146    -0.89644
  largest force 661.5 meV/Å
point 2
DAV:  15    -0.538568733789E+03   -0.10199E-05   -0.12991E-05  2864   0.167E-02
   1 F= -.53856873E+03 E0= -.53856873E+03  d E =-.240647E-46
  in kB      -0.48501     7.74810     1.16724     0.74865     0.84818    -0.77958
  largest force 99.1 meV/Å
point 3
DAV:  13    -0.538559369972E+03   -0.24639E-05   -0.15741E-05  3416   0.224E-02
   1 F= -.53855937E+03 E0= -.53855937E+03  d E =-.691827E-44
  in kB       1.13056     7.03071     2.42466    -0.07987     0.59474    -0.95499
  largest force 247.7 meV/Å
point 4
DAV:  13    -0.538576635526E+03   -0.22154E-05   -0.24672E-05  4160   0.208E-02
   1 F= -.53857664E+03 E0= -.53857664E+03  d E =-.264013E-40
  in kB       2.01009    11.81471     3.26861     0.22786     0.95849    -0.74266
  largest force 46.4 meV/Å
point 5
DAV:  14    -0.538577183190E+03   -0.73331E-07   -0.13558E-06  1728   0.119E-02
   1 F= -.53857718E+03 E0= -.53857718E+03  d E =-.432233E-38
  in kB       1.46695    11.23328     2.86239     0.31353     0.78003    -0.84279
  largest force 16.8 meV/Å
point 6
DAV:  14    -0.538577189680E+03    0.16713E-06   -0.25204E-06  1680   0.130E-02
   1 F= -.53857719E+03 E0= -.53857719E+03  d E =-.132672E-36
  in kB       1.41047    11.09440     2.66226     0.26082     0.82592    -0.82998
  largest force 12.3 meV/Å
point 7
DAV:  14    -0.538577258076E+03    0.17142E-07   -0.97508E-07  1608   0.938E-03
   1 F= -.53857726E+03 E0= -.53857726E+03  d E =-.652860E-36
  in kB       1.54646    11.20280     2.70187     0.28490     0.84997    -0.86677
  largest force 5.5 meV/Å
point 8
DAV:  14    -0.538577263777E+03    0.34925E-08   -0.63516E-07  1536   0.829E-03
   1 F= -.53857726E+03 E0= -.53857726E+03  d E =-.515260E-36
  in kB       1.57438    11.33252     2.83284     0.29992     0.79724    -0.82361
  largest force 4.8 meV/Å
point 9
DAV:  14    -0.538577267469E+03   -0.48498E-07   -0.47861E-07  1504   0.658E-03
   1 F= -.53857727E+03 E0= -.53857727E+03  d E =-.150490E-35
  in kB       1.52763    11.25148     2.77334     0.29600     0.83896    -0.85997
  largest force 3.1 meV/Å
point 10
DAV:  14    -0.538577267614E+03   -0.11205E-08   -0.15022E-08  1440   0.112E-03
   1 F= -.53857727E+03 E0= -.53857727E+03  d E =-.180933E-35
  in kB       1.52746    11.25356     2.77718     0.29595     0.83538    -0.85337
  largest force 1.5 meV/Å
```

The last point's cell, positions and forces are:

```
  volume of cell :      625.19
      direct lattice vectors                 reciprocal lattice vectors
     4.920741800  0.000718100  0.001054500     0.203223131 -0.011187158 -0.000492775
     0.467667600  8.495534600 -0.000022100    -0.000015357  0.117709719 -0.008497351
     0.095695600  1.079625400 14.955359100    -0.000014329  0.000000963  0.066865685

 POSITION                                       TOTAL-FORCE (eV/Angst)
 -----------------------------------------------------------------------------------
      2.99879      2.26608      6.31999         0.000501     -0.000896     -0.000994
      0.90390      4.32654      6.31451         0.000888     -0.000250     -0.000160
      2.45815      7.64635      5.36761        -0.000420      0.000179      0.000577
      0.96589      3.77390      3.10516         0.000593     -0.000064     -0.000242
      2.20365      2.96730     14.53129         0.000002      0.000860     -0.000138
      4.65927      6.09362      1.27081        -0.000287      0.000311      0.000371
      0.70487      1.93795      4.63694         0.000228     -0.000159      0.000193
      3.06780      5.38074      4.39467        -0.000170     -0.000304      0.000382
      3.19549      0.22223      1.06519         0.000274     -0.000165      0.000728
      4.00231      8.92493      7.83855         0.000750      0.000062      0.001047
      4.34219      7.51546      3.79540         0.000247     -0.000159      0.000032
      0.35010      1.45379      2.20685        -0.000132     -0.000153      0.000093
      2.06091      7.02638      2.88279        -0.000062     -0.000041      0.000201
      3.56259      2.84677      3.43698         0.000478      0.000284      0.000131
      3.88339      4.81449      7.88328         0.000109     -0.001023      0.000222
      4.12479      3.90318      0.37846        -0.000090     -0.000232      0.000159
      4.65707      6.77584     13.71125        -0.000190      0.000111     -0.000697
      3.36763      1.00285     13.59343         0.000130     -0.000213     -0.000566
      4.69134      3.81324     12.78238        -0.000057      0.000304      0.000101
      2.18719      7.87283      9.76519         0.000572      0.000428      0.000353
      5.19912      6.67640      6.97624        -0.001024     -0.000077     -0.000407
      4.59485      3.19916     10.31004        -0.000208      0.000195     -0.000056
      3.45878      5.90547     10.70791        -0.001010      0.000563      0.000071
      0.75772      1.65760     11.87040        -0.000481      0.000179     -0.000096
      1.36294      5.19922      8.62036         0.000288      0.000690      0.000401
      1.56374      4.81185      0.09302         0.000427      0.000274      0.000058
      1.83560      3.87400     11.40468        -0.000420     -0.000686      0.000002
      2.37397      2.40809      8.82989        -0.000938      0.000705     -0.000762
      4.27511      8.21806     11.11698         0.000087     -0.000428      0.000017
      2.15378      7.34199     12.23526         0.000351      0.000366     -0.000108
      1.55783      9.23013     14.82825        -0.000096      0.000022     -0.000038
      1.15249      0.85560      7.39733         0.000133     -0.001095     -0.000329
      0.37431      5.21606      7.43955        -0.000354     -0.000407      0.000265
      2.50147      1.53858      7.57642         0.000419     -0.000460     -0.000898
      2.94975      6.89837      4.14144         0.000290      0.000640      0.000155
      5.04988      2.49488      3.32284        -0.000011      0.000174      0.000201
      2.47315      1.46644     14.73379        -0.000228     -0.000320      0.000214
      5.00338      5.13577      0.11201         0.000322     -0.000452     -0.000110
      0.49247      3.16023     11.61311        -0.000405      0.000554     -0.000373
      2.99900      7.35352     10.93888         0.000613      0.000593      0.000257
      2.70126      6.99902      7.63824        -0.000168     -0.000009     -0.000775
      5.15885      8.65779      5.77036        -0.000480      0.000302     -0.000378
      2.76183      4.71859      2.05712         0.000086      0.000218      0.000195
      4.84172      2.92406     14.87715        -0.000077      0.000176      0.000146
      2.82208      5.14348     13.14256        -0.000060      0.000028      0.000259
      0.11313      1.00077      9.51062         0.000039      0.000229      0.000205
      2.14641      3.52005      4.97323         0.000052     -0.001434      0.000533
      5.29913      7.87275      2.02599         0.000268     -0.000340     -0.000154
      5.41833      8.48279     12.81823        -0.000165      0.000250      0.000056
      2.89203      4.22468      9.62703        -0.000615      0.000666     -0.000343
 -----------------------------------------------------------------------------------
    total drift:                                0.003587     -0.001849     -0.002697
```

Strain 3 is ε₃ = 1%.

```
point 1
DAV:  11    -0.538543417016E+03   -0.33026E-06   -0.19955E-05  3384   0.161E-02
   1 F= -.53854342E+03 E0= -.53854342E+03  d E =-.770323E-16
  in kB     -13.73437   -13.13756   -35.39640     1.85600    -0.69480    -0.33845
  largest force 476.5 meV/Å
point 2
DAV:  13    -0.538577518252E+03   -0.81002E-06   -0.25735E-06  2016   0.169E-02
   1 F= -.53857752E+03 E0= -.53857752E+03  d E =-.478496E-33
  in kB      -8.23009    -9.42419   -17.44974    -0.73257    -0.09420     0.96219
  largest force 32.2 meV/Å
point 3
DAV:   8    -0.538577665747E+03    0.10144E-05   -0.19431E-05  3480   0.283E-02
   1 F= -.53857767E+03 E0= -.53857767E+03  d E =-.335130E-25
  in kB      -8.52858    -9.61741   -18.24852    -0.43526    -0.02200     0.92761
  largest force 12.0 meV/Å
point 4
DAV:  15    -0.538550716916E+03   -0.67568E-07   -0.16283E-05  3320   0.182E-02
   1 F= -.53855072E+03 E0= -.53855072E+03  d E =-.594869E-14
  in kB     -12.15194   -12.16830   -23.88045     1.91243     0.04023     0.36273
  largest force 267.5 meV/Å
point 5
DAV:  14    -0.538577309177E+03    0.99358E-06   -0.24102E-06  2056   0.168E-02
   1 F= -.53857731E+03 E0= -.53857731E+03  d E =-.477134E-14
  in kB      -8.68181    -9.60747   -18.71716    -0.17491     0.01164     0.85396
  largest force 35.1 meV/Å
point 6
DAV:  14    -0.538577618617E+03    0.67201E-07   -0.11067E-06  1792   0.919E-03
   1 F= -.53857762E+03 E0= -.53857762E+03  d E =-.122037E-13
  in kB      -8.67137    -9.70932   -18.51258    -0.34824    -0.03040     0.89947
  largest force 8.6 meV/Å
point 7
DAV:  14    -0.538577664783E+03   -0.47599E-07   -0.51614E-07  1584   0.660E-03
   1 F= -.53857766E+03 E0= -.53857766E+03  d E =-.147244E-13
  in kB      -8.67530    -9.69623   -18.55601    -0.35819    -0.04561     0.88754
  largest force 5.6 meV/Å
point 8
DAV:  14    -0.538577694045E+03   -0.24127E-07   -0.27039E-07  1472   0.476E-03
   1 F= -.53857769E+03 E0= -.53857769E+03  d E =-.130169E-13
  in kB      -8.60956    -9.66618   -18.38116    -0.41105    -0.04875     0.91346
  largest force 3.7 meV/Å
point 9
DAV:  14    -0.538577720131E+03   -0.32818E-07   -0.31747E-07  1448   0.493E-03
   1 F= -.53857772E+03 E0= -.53857772E+03  d E =-.109870E-13
  in kB      -8.54707    -9.61659   -18.23228    -0.45913    -0.04038     0.89678
  largest force 3.6 meV/Å
point 10
DAV:  14    -0.538577720223E+03   -0.13060E-08   -0.17134E-08  1440   0.106E-03
   1 F= -.53857772E+03 E0= -.53857772E+03  d E =-.111202E-13
  in kB      -8.54767    -9.61686   -18.23173    -0.45939    -0.04084     0.89750
  largest force 3.9 meV/Å
```

The last point's cell, positions and forces are:

```
  volume of cell :      637.82
      direct lattice vectors                 reciprocal lattice vectors
     4.920741800  0.000725400  0.001065000     0.203223131 -0.011075286 -0.000487896
     0.467667600  8.581348100 -0.000022300    -0.000015358  0.116532622 -0.008413219
     0.095695600  1.090530700 15.104912700    -0.000014329  0.000000953  0.066203649

 POSITION                                       TOTAL-FORCE (eV/Angst)
 -----------------------------------------------------------------------------------
      2.96835      2.30475      6.37820         0.000339      0.000564     -0.001508
      0.91309      4.41202      6.37329         0.000548     -0.000066     -0.001376
      2.45341      7.69196      5.42197        -0.001271      0.000444      0.001995
      0.96968      3.78116      3.13373        -0.000315     -0.000007     -0.000608
      2.21979      2.98169     14.68780        -0.000468      0.000607      0.000490
      4.67965      6.14528      1.28363         0.000302      0.000430      0.002514
      0.68709      1.96537      4.68893        -0.000020     -0.000399      0.002138
      3.04870      5.43737      4.40804         0.000984      0.000231     -0.000248
      3.20341      0.20047      1.04904         0.000253     -0.000653      0.002368
      4.01298      9.04743      7.89821         0.000136      0.000488      0.001096
      4.32909      7.58389      3.83199        -0.000645      0.000433      0.000092
      0.31693      1.45846      2.25444         0.000136     -0.000467     -0.000552
      2.04528      7.11227      2.92248        -0.000608      0.000289     -0.000955
      3.55640      2.89086      3.48193        -0.000639     -0.000258     -0.000602
      3.91188      4.86776      7.98643         0.001050     -0.000583     -0.000630
      4.13037      3.95780      0.37046        -0.000294     -0.000359     -0.000099
      4.66573      6.86006     13.86496        -0.000256      0.000869     -0.001908
      3.35675      1.00671     13.72014         0.000597      0.000383     -0.003866
      4.70083      3.83297     12.91363        -0.001053     -0.000077      0.001293
      2.20494      7.95736      9.86512         0.000247      0.000472     -0.002076
      5.19894      6.75209      7.07633        -0.001320      0.000816      0.000233
      4.58532      3.22512     10.43153        -0.000856     -0.000409     -0.000890
      3.43179      5.96195     10.81883         0.000972     -0.000012      0.000234
      0.74240      1.67023     11.98326         0.000809      0.000112      0.000315
      1.39516      5.26041      8.68970         0.000540      0.001225      0.001815
      1.57065      4.85538      0.08644         0.000050     -0.000829     -0.000183
      1.83522      3.89122     11.51208        -0.000414      0.000441     -0.000052
      2.38035      2.44717      8.89459        -0.002681      0.001102      0.001552
      4.28335      8.27145     11.23511         0.000452     -0.001047     -0.000787
      2.14526      7.42056     12.34224         0.000166      0.000204      0.002009
      1.55353      9.33795     14.96736         0.000335     -0.000068     -0.000232
      1.15967      0.86400      7.47916         0.000990     -0.001367     -0.000502
      0.39141      5.28290      7.52031        -0.000663      0.001026      0.001218
      2.50182      1.57002      7.64266        -0.000562     -0.002283     -0.000135
      2.93685      6.96045      4.17860         0.000355     -0.000831     -0.000355
      5.03794      2.51212      3.36550        -0.000789      0.000838     -0.000217
      2.47534      1.47385     14.87047        -0.000879      0.000191     -0.002270
      5.01115      5.19375      0.11196         0.000379     -0.001036      0.001298
      0.49026      3.17851     11.73323         0.000584     -0.000252      0.000164
      2.99609      7.42045     11.04857         0.000795     -0.000060      0.000940
      2.72370      7.08824      7.72843        -0.000415      0.000014      0.000242
      5.18405      8.73071      5.83024         0.000212     -0.000507      0.000571
      2.75860      4.76035      2.07466        -0.000230      0.000045     -0.000713
      4.84759      2.96810     15.04386        -0.000498      0.000245     -0.000067
      2.83024      5.19588     13.26020         0.000247     -0.000236     -0.000100
      0.11393      1.00599      9.61072         0.000497     -0.000120     -0.000067
      2.12932      3.56323      5.02037         0.002048     -0.000856     -0.001894
      5.27921      7.94581      2.05117         0.000669      0.000532      0.000313
      5.41171      8.57310     12.94585        -0.000518      0.000812     -0.000479
      2.89624      4.26466      9.72171         0.000702     -0.000035      0.000480
 -----------------------------------------------------------------------------------
    total drift:                                0.002482      0.001284      0.000990
```

Strain 3 reversed is ε₃ = −1%.

```
point 1
DAV:  11    -0.538540384925E+03    0.40195E-06   -0.16179E-05  3176   0.169E-02
   1 F= -.53854038E+03 E0= -.53854038E+03  d E =-.884059E-27
  in kB       7.21289     6.60190    30.42658    -1.93168     0.83339     0.32764
  largest force 514.7 meV/Å
point 2
DAV:  12    -0.538575571693E+03   -0.15603E-05   -0.15065E-05  3184   0.188E-02
   1 F= -.53857557E+03 E0= -.53857557E+03  d E =-.126651E-43
  in kB       0.85872     2.38945    10.87648     0.88689     0.31559    -1.27549
  largest force 32.1 meV/Å
point 3
DAV:  13    -0.538573403740E+03    0.36567E-06   -0.38852E-06  2088   0.256E-02
   1 F= -.53857340E+03 E0= -.53857340E+03  d E =-.625429E-13
  in kB       2.37924     3.21812    11.36780     0.38563    -0.25733    -1.02909
  largest force 55.5 meV/Å
point 4
DAV:  12    -0.538576503273E+03   -0.12055E-05   -0.94022E-06  2712   0.189E-02
   1 F= -.53857650E+03 E0= -.53857650E+03  d E =-.977362E-11
  in kB       1.73662     2.71771    11.82859     0.72890     0.18882    -1.17273
  largest force 8.1 meV/Å
point 5
DAV:  14    -0.538576607085E+03   -0.20091E-06   -0.20909E-06  1584   0.144E-02
   1 F= -.53857661E+03 E0= -.53857661E+03  d E =-.273860E-43
  in kB       1.65133     2.83265    11.73793     0.70901     0.13589    -1.20343
  largest force 4.9 meV/Å
point 6
DAV:  14    -0.538576619180E+03   -0.88185E-08   -0.28763E-07  1584   0.525E-03
   1 F= -.53857662E+03 E0= -.53857662E+03  d E =-.351063E-43
  in kB       1.67365     2.74949    11.70421     0.64406     0.13750    -1.16615
  largest force 2.9 meV/Å
point 7
DAV:  14    -0.538576619707E+03   -0.62570E-07   -0.68277E-07  1440   0.711E-03
   1 F= -.53857662E+03 E0= -.53857662E+03  d E =-.580953E-43
  in kB       1.70499     2.77215    11.75236     0.67343     0.13868    -1.19128
  largest force 3.5 meV/Å
point 8
DAV:  14    -0.538576620741E+03   -0.22061E-07   -0.29843E-07  1440   0.561E-03
   1 F= -.53857662E+03 E0= -.53857662E+03  d E =-.546794E-43
  in kB       1.69904     2.78515    11.76072     0.67427     0.11673    -1.17267
  largest force 2.4 meV/Å
point 9
DAV:  14    -0.538576620821E+03   -0.75670E-09   -0.99192E-09  1440   0.957E-04
   1 F= -.53857662E+03 E0= -.53857662E+03  d E =-.630595E-43
  in kB       1.69881     2.78428    11.76032     0.67361     0.11884    -1.17387
  largest force 1.3 meV/Å
```

The last point's cell, positions and forces are:

```
  volume of cell :      625.19
      direct lattice vectors                 reciprocal lattice vectors
     4.920741800  0.000725400  0.001044000     0.203223131 -0.011075286 -0.000497752
     0.467667600  8.581348100 -0.000021900    -0.000015358  0.116532622 -0.008583183
     0.095695600  1.090530700 14.805805500    -0.000014330  0.000000953  0.067541096

 POSITION                                       TOTAL-FORCE (eV/Angst)
 -----------------------------------------------------------------------------------
      3.00348      2.28609      6.25428        -0.000301      0.000472      0.000311
      0.90602      4.40015      6.23226        -0.000662     -0.000339     -0.000253
      2.45101      7.71484      5.31670         0.000488      0.000397      0.000322
      0.98539      3.78334      3.05729        -0.000361      0.000215      0.000123
      2.20054      2.98470     14.40118         0.000039      0.000354     -0.000230
      4.66744      6.14733      1.26152         0.000606      0.000121      0.000600
      0.70595      1.97389      4.61847        -0.000362      0.000056     -0.000139
      3.07130      5.44060      4.35710        -0.000536      0.000092      0.000285
      3.19103      0.21113      1.06555         0.000042      0.000364      0.000067
      3.99122      9.00928      7.75504         0.000214     -0.000227     -0.000231
      4.34567      7.57625      3.76096         0.000700     -0.000430     -0.000392
      0.34501      1.44894      2.20204         0.000057      0.000264     -0.000297
      2.06654      7.08259      2.83967         0.000358      0.000691      0.000028
      3.57538      2.89077      3.39965        -0.000282      0.000151     -0.000229
      3.87745      4.87424      7.78780        -0.000316      0.000181      0.000266
      4.13380      3.95130      0.36555        -0.000368     -0.000061      0.000104
      4.65683      6.84909     13.55925        -0.000305     -0.000055      0.000187
      3.34903      1.01329     13.44401        -0.000022     -0.000123     -0.000431
      4.69374      3.85283     12.65475        -0.000095     -0.000009     -0.000195
      2.16937      7.95810      9.66730         0.000036     -0.000396     -0.000261
      5.19870      6.74900      6.91766         0.000275      0.000007     -0.000255
      4.61317      3.24440     10.18589        -0.000034     -0.000227     -0.000124
      3.42770      5.97287     10.59673         0.000151     -0.000021      0.000311
      0.73771      1.68064     11.75173         0.000136     -0.000045      0.000307
      1.35781      5.24749      8.54342         0.000514     -0.000494     -0.000346
      1.56864      4.86304      0.07996        -0.000031     -0.000366     -0.000038
      1.85322      3.88651     11.30114         0.000146      0.000036      0.000017
      2.39400      2.42315      8.75652        -0.000075     -0.000316      0.000561
      4.27389      8.28164     10.99643         0.000021     -0.000034      0.000032
      2.15233      7.42780     12.13247         0.000116     -0.000088      0.000041
      1.54472      9.33496     14.68535         0.000029      0.000255      0.000133
      1.14509      0.88415      7.32600        -0.000013     -0.000291     -0.000136
      0.37269      5.28175      7.36058         0.000156      0.000120      0.000108
      2.50157      1.55041      7.50291         0.000193      0.000034     -0.000388
      2.95245      6.95761      4.09991        -0.000041      0.000040      0.000065
      5.05792      2.51530      3.29680        -0.000139      0.000091     -0.000114
      2.46502      1.48190     14.58980        -0.000013     -0.000122      0.000194
      5.00891      5.18822      0.10312        -0.000068     -0.000033     -0.000041
      0.49894      3.18905     11.49453        -0.000194     -0.000067      0.000268
      2.98758      7.42887     10.83173        -0.000201     -0.000015      0.000027
      2.70394      7.06702      7.57143         0.000271     -0.000170      0.000039
      5.16583      8.74062      5.70851         0.000122     -0.000266     -0.000046
      2.76907      4.77183      2.03557        -0.000358      0.000154      0.000092
      4.82992      2.96226     14.74326         0.000168      0.000178     -0.000107
      2.83306      5.20472     12.99874        -0.000054     -0.000037     -0.000018
      0.09956      1.01817      9.41880         0.000162     -0.000186      0.000011
      2.15811      3.55904      4.92693        -0.000658      0.000225      0.000321
      5.30590      7.94268      1.99549         0.000622      0.000949     -0.000564
      5.41246      8.57509     12.69490        -0.000106     -0.000682     -0.000165
      2.89530      4.26237      9.52310        -0.000027     -0.000346      0.000179
 -----------------------------------------------------------------------------------
    total drift:                                0.001909     -0.002515     -0.003398
```

Strain 4 is ε₄ = 1.5%.

```
point 1
DAV:  11    -0.538553381211E+03    0.12618E-05   -0.68455E-06  2336   0.153E-02
   1 F= -.53855338E+03 E0= -.53855338E+03  d E =-.157310E-37
  in kB      -3.06000    -3.33423    -4.42692     1.23759   -18.17550     2.74729
  largest force 576.1 meV/Å
point 2
DAV:  12    -0.538583283207E+03    0.34399E-06   -0.19622E-05  3368   0.202E-02
   1 F= -.53858328E+03 E0= -.53858328E+03  d E =-.107353E-16
  in kB      -4.57432    -4.80020    -3.66285     0.18736    -7.21615    -0.32491
  largest force 31.3 meV/Å
point 3
DAV:  12    -0.538583446192E+03    0.59047E-06   -0.41132E-06  2128   0.134E-02
   1 F= -.53858345E+03 E0= -.53858345E+03  d E =-.579991E-11
  in kB      -4.04280    -4.38451    -3.28089     0.11929    -7.79566    -0.43594
  largest force 22.9 meV/Å
point 4
DAV:  12    -0.538583922244E+03   -0.90448E-06   -0.16059E-06  1944   0.112E-02
   1 F= -.53858392E+03 E0= -.53858392E+03  d E =-.114557E-30
  in kB      -4.23336    -4.66521    -3.62325     0.23614    -7.98619    -0.33083
  largest force 5.3 meV/Å
point 5
DAV:  14    -0.538583928721E+03    0.26630E-07   -0.54677E-07  1584   0.548E-03
   1 F= -.53858393E+03 E0= -.53858393E+03  d E =-.224423E-27
  in kB      -4.23675    -4.58075    -3.58791     0.20221    -7.84146    -0.37700
  largest force 6.0 meV/Å
point 6
DAV:  14    -0.538583931755E+03   -0.60503E-07   -0.86599E-07  1512   0.833E-03
   1 F= -.53858393E+03 E0= -.53858393E+03  d E =-.255507E-27
  in kB      -4.24794    -4.62999    -3.59256     0.21639    -7.87568    -0.32973
  largest force 3.3 meV/Å
point 7
DAV:  14    -0.538583936743E+03   -0.23949E-07   -0.37179E-07  1440   0.577E-03
   1 F= -.53858394E+03 E0= -.53858394E+03  d E =-.339508E-27
  in kB      -4.26783    -4.63442    -3.61652     0.22664    -7.89063    -0.35823
  largest force 2.0 meV/Å
point 8
DAV:  14    -0.538583936778E+03   -0.15752E-08   -0.11118E-08  1440   0.827E-04
   1 F= -.53858394E+03 E0= -.53858394E+03  d E =-.363798E-27
  in kB      -4.26696    -4.63428    -3.61719     0.22707    -7.89139    -0.35839
  largest force 1.5 meV/Å
```

The last point's cell, positions and forces are:

```
  volume of cell :      631.47
      direct lattice vectors                 reciprocal lattice vectors
     4.920741800  0.000733300  0.001059900     0.203223131 -0.011072213 -0.000409733
     0.467667600  8.581347900  0.064338000    -0.000015358  0.116602912 -0.009371873
     0.095695600  1.202695900 14.963538100    -0.000014329 -0.000500568  0.066869439

 POSITION                                       TOTAL-FORCE (eV/Angst)
 -----------------------------------------------------------------------------------
      2.99680      2.35960      6.33860         0.000379      0.001043      0.000242
      0.89968      4.45197      6.33825         0.000206      0.000497     -0.000192
      2.46162      7.74323      5.42316        -0.000173     -0.000291     -0.000095
      0.97226      3.81601      3.11236         0.000215     -0.000016     -0.000320
      2.21836      3.09228     14.53278         0.000216      0.000917     -0.001130
      4.68692      6.15283      1.31503         0.000071      0.000202      0.000145
      0.69761      2.01120      4.67475         0.000079     -0.000001     -0.000045
      3.05825      5.47104      4.43432         0.000043     -0.000400     -0.000276
      3.21252      0.21999      1.04373         0.001219      0.000130     -0.000345
      4.00489      9.08147      7.89997         0.000311      0.000161      0.000063
      4.34986      7.60318      3.85515        -0.000400      0.000113      0.000363
      0.32632      1.47745      2.25374         0.000305     -0.000429      0.000045
      2.06903      7.13186      2.93345        -0.000049      0.000362     -0.000194
      3.56221      2.92330      3.46560         0.000222     -0.000031      0.000073
      3.88932      4.93570      7.92294         0.000735     -0.000741      0.000287
      4.13221      3.95077      0.42396         0.000103     -0.000309      0.000509
      4.65315      6.94763     13.76671        -0.000367     -0.000096     -0.000812
      3.34284      1.09598     13.57906        -0.000197     -0.000290     -0.000304
      4.69635      3.92757     12.81032        -0.000452     -0.000301      0.000558
      2.17247      8.03824      9.82288         0.000041      0.000355      0.000321
      5.20303      6.80461      7.03159        -0.000855     -0.000356      0.000268
      4.60278      3.32145     10.33312        -0.000145      0.000184      0.000229
      3.42069      6.04811     10.74440        -0.000082     -0.000193     -0.000378
      0.73841      1.75810     11.88220         0.000159     -0.000143     -0.000143
      1.37212      5.30787      8.65039         0.000651      0.000340     -0.000629
      1.57021      4.84855      0.12201        -0.000188      0.000154     -0.000203
      1.84610      3.96896     11.43886        -0.000253     -0.000079      0.000138
      2.39956      2.48986      8.84777        -0.000270     -0.000206      0.000118
      4.26714      8.35798     11.17477         0.000092      0.000064      0.000194
      2.13863      7.49805     12.29048        -0.000530     -0.000338      0.000105
      1.55284      9.45328     14.91139        -0.000918      0.000003      0.000745
      1.15554      0.94010      7.40701         0.000238     -0.000345     -0.000248
      0.37876      5.33602      7.47245         0.000299      0.000317     -0.000606
      2.50752      1.61874      7.58962        -0.000118     -0.000776     -0.000325
      2.95297      6.99265      4.19581        -0.000276     -0.000102      0.000225
      5.04410      2.54628      3.34999         0.000204      0.000025      0.000438
      2.47564      1.58700     14.72708         0.000250      0.000427      0.000118
      5.01155      5.18436      0.15578         0.000176      0.000204     -0.000537
      0.49428      3.26790     11.64022         0.000159     -0.000340      0.000146
      2.98151      7.50272     10.99253        -0.000145      0.000234     -0.000162
      2.70744      7.13989      7.71232        -0.000026      0.000319      0.000205
      5.17398      8.78345      5.83487        -0.000109      0.000022      0.000153
      2.76705      4.80053      2.09558         0.000091      0.000419      0.000266
      4.85027      3.08363     14.92853        -0.000079      0.000176      0.000497
      2.82540      5.28029     13.17475         0.000050     -0.000374      0.000193
      0.10383      1.10029      9.51829        -0.000268      0.000106      0.000002
      2.13176      3.60599      5.00168         0.000219      0.000145     -0.000423
      5.30135      7.95729      2.07859        -0.000899     -0.000526      0.000356
      5.40122      8.66016     12.87794        -0.000003      0.000044      0.000533
      2.89310      4.33084      9.65644         0.000073     -0.000281     -0.000166
 -----------------------------------------------------------------------------------
    total drift:                                0.000674     -0.001640     -0.001795
```

Strain 4 reversed is ε₄ = −1.5%.

```
point 1
DAV:  11    -0.538552582410E+03    0.80189E-06   -0.67104E-06  2288   0.155E-02
   1 F= -.53855258E+03 E0= -.53855258E+03  d E =-.612946E-38
  in kB      -3.91765    -3.34187    -2.12091    -1.22568    18.34422    -2.90794
  largest force 581.8 meV/Å
point 2
DAV:  13    -0.538582710052E+03    0.89016E-06   -0.19531E-06  2016   0.144E-02
   1 F= -.53858271E+03 E0= -.53858271E+03  d E =-.146030E-12
  in kB      -2.83931    -2.19413    -3.21361    -0.11944     7.28909     0.24687
  largest force 36.6 meV/Å
point 3
DAV:  12    -0.538582523332E+03   -0.57786E-06   -0.28362E-06  2160   0.134E-02
   1 F= -.53858252E+03 E0= -.53858252E+03  d E =-.475384E-12
  in kB      -2.88528    -2.28577    -3.38234     0.03750     7.60246     0.49605
  largest force 38.1 meV/Å
point 4
DAV:  12    -0.538583462763E+03    0.15750E-05   -0.65063E-06  2432   0.129E-02
   1 F= -.53858346E+03 E0= -.53858346E+03  d E =-.134267E-41
  in kB      -2.68598    -2.09344    -3.17024    -0.10361     7.76069     0.28661
  largest force 7.8 meV/Å
point 5
DAV:  14    -0.538583584327E+03    0.71021E-07   -0.15178E-06  1584   0.101E-02
   1 F= -.53858358E+03 E0= -.53858358E+03  d E =-.441693E-38
  in kB      -2.81807    -2.30173    -3.30803    -0.07312     7.80379     0.35292
  largest force 3.9 meV/Å
point 6
DAV:  14    -0.538583566350E+03   -0.43259E-07   -0.47585E-07  1568   0.606E-03
   1 F= -.53858357E+03 E0= -.53858357E+03  d E =-.145490E-35
  in kB      -2.85222    -2.29554    -3.36675    -0.03969     7.82720     0.33413
  largest force 5.0 meV/Å
point 7
DAV:  14    -0.538583590364E+03   -0.22537E-07   -0.25911E-07  1456   0.482E-03
   1 F= -.53858359E+03 E0= -.53858359E+03  d E =-.148279E-33
  in kB      -2.82104    -2.27419    -3.31778    -0.08641     7.81296     0.34409
  largest force 2.2 meV/Å
point 8
DAV:  14    -0.538583590448E+03   -0.16225E-08   -0.10909E-08  1440   0.869E-04
   1 F= -.53858359E+03 E0= -.53858359E+03  d E =-.131760E-30
  in kB      -2.82093    -2.27555    -3.31712    -0.08634     7.81169     0.34447
  largest force 1.9 meV/Å
```

The last point's cell, positions and forces are:

```
  volume of cell :      631.47
      direct lattice vectors                 reciprocal lattice vectors
     4.920741800  0.000717500  0.001049100     0.203223131 -0.011079605 -0.000575872
     0.467667600  8.581348300 -0.064382200    -0.000015358  0.116475443 -0.007623785
     0.095695600  0.978365500 14.947180100    -0.000014330  0.000502474  0.066869454

 POSITION                                       TOTAL-FORCE (eV/Angst)
 -----------------------------------------------------------------------------------
      2.97416      2.23179      6.29274         0.000155      0.000244     -0.000414
      0.92006      4.36120      6.26899         0.000138      0.000149      0.000162
      2.44585      7.66329      5.31525        -0.000374     -0.000918     -0.000065
      0.98118      3.75060      3.07988         0.000352     -0.000059     -0.000968
      2.20285      2.87303     14.55948        -0.000077     -0.000665      0.000931
      4.66139      6.13982      1.22938         0.000370     -0.001079      0.000351
      0.69352      1.92926      4.63234        -0.000341     -0.001121      0.000100
      3.06447      5.40644      4.33045         0.000124     -0.000092     -0.000323
      3.18308      0.19064      1.07344         0.000031     -0.001273     -0.001459
      4.00015      8.97749      7.75408         0.000094     -0.000005      0.000218
      4.32777      7.55686      3.73703         0.000297     -0.000314     -0.000281
      0.33655      1.43221      2.20178        -0.000763     -0.000306      0.000518
      2.04567      7.06219      2.82809        -0.000104     -0.000062     -0.000197
      3.56794      2.85848      3.41457        -0.000185     -0.000403     -0.000256
      3.89827      4.80830      7.85115         0.000128      0.000085      0.000152
      4.12959      3.95924      0.31216        -0.000390      0.000155     -0.000206
      4.66878      6.76080     13.65684        -0.000676      0.001350      0.001078
      3.36121      0.92141     13.58765        -0.000705      0.001315     -0.000092
      4.69603      3.75570     12.75836         0.000414      0.000391     -0.000172
      2.20419      7.87463      9.70745         0.000142      0.000476      0.000018
      5.19578      6.69737      6.96410        -0.000068      0.000182     -0.000383
      4.59345      3.14518     10.28453         0.000370      0.000948      0.000136
      3.44055      5.88564     10.67457         0.000088      0.000120      0.000287
      0.74299      1.59211     11.85288         0.000222     -0.000256      0.000810
      1.37879      5.19970      8.58552         0.000270      0.000051     -0.000136
      1.56781      4.86704      0.04251        -0.000147     -0.000199     -0.000176
      1.83985      3.81009     11.37363        -0.000095      0.000107      0.000216
      2.36973      2.38213      8.80115         0.000749     -0.000139     -0.000195
      4.29120      8.19488     11.05568        -0.000344      0.000296      0.000215
      2.15884      7.35169     12.18291         0.000306      0.000478      0.000108
      1.54585      9.22004     14.74726         0.000122      0.000091     -0.000696
      1.14995      0.80525      7.39673         0.000384      0.000472      0.000384
      0.38488      5.22932      7.40997        -0.000339      0.000203      0.000173
      2.49518      1.50217      7.55498        -0.000802     -0.000737      0.000607
      2.93952      6.92495      4.08213         0.000125      0.000704     -0.000097
      5.05045      2.48245      3.31167         0.000476      0.001219     -0.000301
      2.46541      1.36789     14.73670         0.000299      0.000446      0.000688
      5.00772      5.19710      0.05883         0.000453     -0.000536      0.000154
      0.49354      3.09861     11.58750        -0.000094     -0.000665     -0.000433
      3.00327      7.34581     10.88724        -0.000055     -0.000379     -0.000024
      2.71993      7.01627      7.58544        -0.000273     -0.000157     -0.000287
      5.17446      8.68835      5.70267         0.000050     -0.000010     -0.000226
      2.75834      4.73261      2.01321         0.000134      0.000056      0.000202
      4.82929      2.84965     14.85979         0.000052      0.000222      0.000085
      2.83830      5.12259     13.08129        -0.000315     -0.000107      0.000382
      0.11283      0.92193      9.51001        -0.000208     -0.000306     -0.000011
      2.15428      3.51680      4.94500        -0.000148      0.001025      0.000628
      5.28768      7.93142      1.96647         0.000804      0.001112     -0.000657
      0.50063      8.48709     12.76106        -0.000405     -0.001525     -0.000792
      2.89746      4.19615      9.58856        -0.000239     -0.000583      0.000241
 -----------------------------------------------------------------------------------
    total drift:                                0.004858      0.000820     -0.005751
```

Strain 5 is ε₅ = 1.5%.

```
point 1
DAV:  11    -0.538548574104E+03    0.99760E-06   -0.89539E-06  2584   0.148E-02
   1 F= -.53854857E+03 E0= -.53854857E+03  d E =-.317658E-31
  in kB      -2.67456    -2.21037    -3.66324     0.55123     2.85342   -19.47638
  largest force 566.4 meV/Å
point 2
DAV:  14    -0.538580462827E+03   -0.78540E-06   -0.17956E-05  3264   0.179E-02
   1 F= -.53858046E+03 E0= -.53858046E+03  d E =-.584279E-44
  in kB      -1.27192    -2.52595    -1.64751    -0.04405    -0.30140    -7.54619
  largest force 38.5 meV/Å
point 3
DAV:  15    -0.538580671478E+03    0.95148E-06   -0.27219E-06  1888   0.149E-02
   1 F= -.53858067E+03 E0= -.53858067E+03  d E =-.562595E-40
  in kB      -0.92557    -1.99305    -1.56151     0.27188    -0.42257    -8.04426
  largest force 32.9 meV/Å
point 4
DAV:  14    -0.538581598361E+03    0.16784E-05   -0.26696E-06  1888   0.165E-02
   1 F= -.53858160E+03 E0= -.53858160E+03  d E =-.261923E-36
  in kB      -1.12027    -2.18834    -1.71744     0.13062    -0.32174    -8.40510
  largest force 8.6 meV/Å
point 5
DAV:  14    -0.538581578682E+03    0.24505E-06   -0.20892E-06  1736   0.132E-02
   1 F= -.53858158E+03 E0= -.53858158E+03  d E =-.254126E-33
  in kB      -1.23876    -2.30171    -1.79531     0.19978    -0.22881    -8.36475
  largest force 10.8 meV/Å
point 6
DAV:  14    -0.538581647344E+03   -0.26968E-07   -0.70426E-07  1584   0.712E-03
   1 F= -.53858165E+03 E0= -.53858165E+03  d E =-.549657E-32
  in kB      -1.16419    -2.20060    -1.75530     0.17085    -0.29979    -8.35324
  largest force 3.1 meV/Å
point 7
DAV:  14    -0.538581654131E+03   -0.16673E-07   -0.71879E-07  1496   0.795E-03
   1 F= -.53858165E+03 E0= -.53858165E+03  d E =-.281032E-31
  in kB      -1.19771    -2.27674    -1.75737     0.15735    -0.29402    -8.32810
  largest force 1.9 meV/Å
point 8
DAV:  14    -0.538581654348E+03   -0.20373E-08   -0.14051E-08  1440   0.109E-03
   1 F= -.53858165E+03 E0= -.53858165E+03  d E =-.122015E-30
  in kB      -1.19880    -2.27908    -1.75651     0.15621    -0.29213    -8.33098
  largest force 1.6 meV/Å
```

The last point's cell, positions and forces are:

```
  volume of cell :      631.47
      direct lattice vectors                 reciprocal lattice vectors
     4.920749700  0.000725400  0.037960100     0.203238259 -0.011075285 -0.002017062
     0.467667400  8.581348100  0.003485400     0.000048375  0.116532622 -0.008497714
     0.207860800  1.090530700 14.956076800    -0.000515851  0.000000953  0.066869554

 POSITION                                       TOTAL-FORCE (eV/Angst)
 -----------------------------------------------------------------------------------
      3.02985      2.30537      6.32686        -0.000148     -0.000018      0.000086
      0.97521      4.42346      6.31472         0.000223      0.000372     -0.000271
      2.48187      7.68992      5.39361         0.000027     -0.000382      0.000120
      1.00232      3.78361      3.09916        -0.000012     -0.000122     -0.000098
      2.31713      2.98219     14.56149        -0.000189     -0.000418      0.000594
      4.67711      6.15326      1.30356         0.000545     -0.000721      0.000439
      0.72099      1.97459      4.65588         0.000052     -0.000005      0.000227
      3.09304      5.43863      4.38348         0.000063     -0.000521     -0.000295
      3.20623      0.21920      1.08282        -0.000157     -0.000300      0.000299
      4.07163      9.04904      7.85090        -0.000178      0.000484     -0.000110
      4.36204      7.58992      3.82155        -0.000294      0.000191      0.000305
      0.35685      1.45327      2.22996         0.000009     -0.000352     -0.000039
      2.07614      7.10750      2.90100        -0.000296      0.000295     -0.000556
      3.59118      2.89142      3.46444         0.000095     -0.000022     -0.000096
      3.95844      4.86425      7.92682         0.000381     -0.000108     -0.000647
      4.13636      3.95511      0.40926        -0.000069      0.000187     -0.000129
      4.77200      6.84487     13.74563         0.000003     -0.000092      0.000441
      3.45745      0.99968     13.61067        -0.000835      0.001246     -0.000454
      4.76178      3.81711     12.82886        -0.000321     -0.000274      0.000128
      2.28493      7.96043      9.79387        -0.000231      0.000170     -0.000387
      5.24682      6.75946      7.05968        -0.000038      0.000205      0.000284
      4.65641      3.22157     10.35156         0.000279      0.000166      0.000199
      3.51631      5.95834     10.73014        -0.000106      0.000396      0.000283
      0.83154      1.66923     11.85993         0.000223      0.000430      0.000005
      1.43768      5.26258      8.63392         0.000315      0.000149      0.000191
      1.57202      4.86179      0.08829        -0.000231     -0.000023     -0.000149
      1.90070      3.90087     11.41689         0.000223      0.000560     -0.000172
      2.42369      2.44240      8.83642         0.000560     -0.000908     -0.000854
      4.38123      8.26126     11.14416        -0.000105     -0.000248     -0.000191
      2.25175      7.42066     12.26392        -0.000048     -0.000017     -0.000099
      1.66252      9.33590     14.86228        -0.000086     -0.000016     -0.000085
      1.22134      0.85820      7.40972         0.000568      0.000602      0.000517
      0.44464      5.28968      7.45699        -0.000067     -0.000336      0.000211
      2.55970      1.56678      7.58518        -0.000488      0.000298      0.000421
      2.97232      6.96009      4.15418         0.000417      0.000311      0.000196
      5.07350      2.51529      3.36743        -0.000257     -0.000185     -0.000335
      2.58240      1.47955     14.75931        -0.000025     -0.000197     -0.000181
      5.01188      5.19118      0.14340        -0.000611      0.000297     -0.000028
      0.56098      3.17470     11.61480         0.000459      0.000404      0.000455
      3.08901      7.41797     10.96394        -0.000078     -0.000153      0.000621
      2.78011      7.08487      7.67401         0.000026     -0.000040      0.000162
      5.24070      8.72532      5.80471         0.000103     -0.000072     -0.000192
      2.76472      4.78124      2.06851        -0.000194      0.000126     -0.000082
      4.94746      2.96717     14.94156        -0.000128      0.000043     -0.000282
      2.92978      5.19266     13.14703        -0.000102      0.000087     -0.000328
      0.18430      1.00629      9.51082         0.000180     -0.000145     -0.000097
      2.17743      3.55772      4.97776         0.000232     -0.000273     -0.000897
      5.31746      7.94890      2.04910        -0.000089     -0.000578      0.000227
      5.50856      8.56691     12.85128        -0.000576     -0.000447      0.000432
      2.95685      4.25988      9.64327         0.000978     -0.000045      0.000211
 -----------------------------------------------------------------------------------
    total drift:                                0.003717     -0.002011      0.001089
```

Strain 5 reversed is ε₅ = −1.5%.

```
point 1
DAV:  11    -0.538549375182E+03   -0.68649E-06   -0.24914E-05  3624   0.177E-02
   1 F= -.53854938E+03 E0= -.53854938E+03  d E =-.484562E-30
  in kB      -3.81535    -4.60988    -2.59395    -0.53507    -2.80146    19.48881
  largest force 584.6 meV/Å
point 2
DAV:  12    -0.538582353652E+03   -0.22794E-05   -0.24210E-05  3784   0.238E-02
   1 F= -.53858235E+03 E0= -.53858235E+03  d E =-.144954E-42
  in kB      -5.46275    -4.69412    -4.79091    -0.21325     0.29209     7.89870
  largest force 17.6 meV/Å
point 3
DAV:  12    -0.538582176642E+03   -0.30754E-06   -0.17228E-06  2088   0.957E-03
   1 F= -.53858218E+03 E0= -.53858218E+03  d E =-.157861E-36
  in kB      -5.41165    -4.81597    -4.84624    -0.18321     0.45236     8.17575
  largest force 24.7 meV/Å
point 4
DAV:  12    -0.538582691647E+03    0.13559E-05   -0.20983E-06  2000   0.109E-02
   1 F= -.53858269E+03 E0= -.53858269E+03  d E =-.572241E-29
  in kB      -5.35876    -4.57502    -4.84250    -0.11033     0.42168     8.17929
  largest force 4.9 meV/Å
point 5
DAV:  14    -0.538582717330E+03   -0.17942E-06   -0.10757E-05  2208   0.140E-02
   1 F= -.53858272E+03 E0= -.53858272E+03  d E =-.125711E-25
  in kB      -5.52678    -4.74502    -4.97375    -0.05964     0.38575     8.14488
  largest force 4.1 meV/Å
point 6
DAV:  14    -0.538582725112E+03   -0.29067E-08   -0.36479E-07  1496   0.637E-03
   1 F= -.53858273E+03 E0= -.53858273E+03  d E =-.966659E-25
  in kB      -5.46262    -4.70396    -4.90283    -0.10913     0.38010     8.12854
  largest force 1.9 meV/Å
point 7
DAV:  14    -0.538582725169E+03   -0.16662E-08   -0.14482E-08  1440   0.920E-04
   1 F= -.53858273E+03 E0= -.53858273E+03  d E =-.203864E-24
  in kB      -5.46333    -4.70378    -4.90303    -0.10926     0.37994     8.12897
  largest force 1.3 meV/Å
```

The last point's cell, positions and forces are:

```
  volume of cell :      631.47
      direct lattice vectors                 reciprocal lattice vectors
     4.920733900  0.000725400 -0.035851100     0.203230866 -0.011075287  0.001031457
     0.467667800  8.581348100 -0.003529600    -0.000079093  0.116532622 -0.008497944
    -0.016469600  1.090530700 14.954641400     0.000487191  0.000000953  0.066869339

 POSITION                                       TOTAL-FORCE (eV/Angst)
 -----------------------------------------------------------------------------------
      2.93882      2.28729      6.30511         0.000128      0.000003      0.000131
      0.84449      4.39315      6.29077         0.000258     -0.000135     -0.000109
      2.42594      7.71386      5.34582         0.000098     -0.000040      0.000199
      0.95050      3.78142      3.09267         0.000193      0.000106     -0.000144
      2.10545      2.98421     14.52864        -0.000178     -0.000086     -0.000375
      4.67179      6.13906      1.24243        -0.000318      0.000295     -0.000242
      0.66930      1.96519      4.65247        -0.000138     -0.000286      0.000293
      3.02971      5.43727      4.37985        -0.000015      0.000016     -0.000033
      3.19037      0.19096      1.03141         0.000540      0.000296      0.000065
      3.93412      9.01395      7.80586         0.000307     -0.000990     -0.000323
      4.31574      7.56919      3.77248        -0.000260     -0.000056      0.000014
      0.30667      1.45416      2.22669         0.000132     -0.000086     -0.000112
      2.03913      7.08664      2.86093         0.000003      0.000032      0.000050
      3.53853      2.88795      3.41510         0.000428     -0.000133     -0.000038
      3.82973      4.87808      7.84713        -0.000554      0.000294      0.000108
      4.12771      3.95446      0.32675         0.000230     -0.000001      0.000236
      4.55005      6.86497     13.67905         0.000120     -0.000197     -0.000599
      3.25065      1.02111     13.55273        -0.000412     -0.000097      0.000217
      4.63124      3.86445     12.74112        -0.000053     -0.000390     -0.000488
      2.09238      7.95181      9.73781         0.000189      0.000469      0.000030
      5.14746      6.74429      6.93570         0.000248      0.000278      0.000355
      4.53750      3.24594     10.26673         0.000056      0.000252     -0.000558
      3.34464      5.97373     10.68933        -0.000111      0.000409      0.000075
      0.65000      1.68063     11.87205         0.000089      0.000082     -0.000437
      1.31357      5.24839      8.60006        -0.000592     -0.000506      0.000352
      1.56720      4.85575      0.07687         0.000017      0.000116      0.000035
      1.78352      3.87841     11.39534        -0.000099      0.000208      0.000061
      2.33925      2.43133      8.81227         0.000016      0.000549      0.001160
      4.17852      8.28974     11.08608        -0.000107     -0.000628     -0.000552
      2.04771      7.42832     12.21089        -0.000133      0.000020      0.000231
      1.43891      9.33700     14.79070         0.000395      0.000042      0.000282
      1.08529      0.88380      7.39365        -0.001204     -0.000115      0.000143
      0.31797      5.27760      7.42452         0.000071     -0.000186     -0.000437
      2.44156      1.55530      7.56019         0.000811     -0.000024     -0.000337
      2.92009      6.95607      4.12428         0.000123      0.000179      0.000641
      5.02074      2.51181      3.29487         0.000330     -0.000072      0.000009
      2.36072      1.47635     14.70067        -0.000328     -0.000048     -0.000257
      5.00828      5.19104      0.07170         0.000232     -0.000083      0.000598
      0.42574      3.19135     11.61269         0.000729      0.000361      0.000517
      2.89689      7.42932     10.91666        -0.000745     -0.000152     -0.000454
      2.64705      7.07306      7.62499        -0.000207     -0.000075     -0.000218
      5.10483      8.74759      5.73465        -0.000308      0.000219      0.000121
      2.76165      4.75286      2.04036         0.000242      0.000277      0.000046
      4.73314      2.96428     14.84737         0.000278      0.000318     -0.000363
      2.73250      5.20739     13.11069        -0.000135     -0.000083     -0.000182
      0.03417      1.01718      9.51916        -0.000329     -0.000151     -0.000415
      2.10725      3.56607      4.96886         0.000461     -0.000557      0.000373
      5.26998      7.93938      1.99890         0.000184      0.000097      0.000077
      5.31641      8.58047     12.78777        -0.000582      0.000340     -0.000002
      2.83167      4.26766      9.60182        -0.000101     -0.000080      0.000256
 -----------------------------------------------------------------------------------
    total drift:                               -0.001822     -0.000940     -0.003429
```

Strain 6 is ε₆ = 1.5%.

```
point 1
DAV:  10    -0.538554570266E+03    0.12118E-05   -0.32599E-06  2160   0.203E-02
   1 F= -.53855457E+03 E0= -.53855457E+03  d E =-.339061E-52
  in kB      -5.48685    -3.30182    -0.65762   -17.55141     1.24383     0.47762
  largest force 477.3 meV/Å
point 2
DAV:  14    -0.538588037570E+03   -0.17007E-05   -0.23361E-05  3600   0.182E-02
   1 F= -.53858804E+03 E0= -.53858804E+03  d E =-.120627E-19
  in kB      -4.77583    -4.35450    -5.03045    -5.13452     0.02052     0.14278
  largest force 105.8 meV/Å
point 3
DAV:  15    -0.538588733126E+03    0.20055E-05   -0.35406E-06  2056   0.913E-03
   1 F= -.53858873E+03 E0= -.53858873E+03  d E =-.103062E-12
  in kB      -3.52737    -3.33435    -4.06626    -5.75333     0.13229     0.18883
  largest force 65.9 meV/Å
point 4
DAV:  12    -0.538589362052E+03    0.88759E-07   -0.14365E-06  1896   0.847E-03
   1 F= -.53858936E+03 E0= -.53858936E+03  d E =-.198426E-37
  in kB      -4.26975    -3.82614    -4.34164    -5.91047     0.14142     0.10462
  largest force 14.6 meV/Å
point 5
DAV:  14    -0.538589400168E+03   -0.28478E-07   -0.14012E-06  1752   0.102E-02
   1 F= -.53858940E+03 E0= -.53858940E+03  d E =-.253080E-27
  in kB      -4.46653    -3.84794    -4.47960    -5.68473     0.12429     0.02600
  largest force 27.5 meV/Å
point 6
DAV:  14    -0.538589397433E+03   -0.13413E-06   -0.15232E-06  1672   0.111E-02
   1 F= -.53858940E+03 E0= -.53858940E+03  d E =-.736156E-25
  in kB      -4.45439    -3.77340    -4.47781    -5.56869     0.13648    -0.00467
  largest force 13.6 meV/Å
point 7
DAV:  14    -0.538589430165E+03   -0.13205E-06   -0.16620E-06  1520   0.964E-03
   1 F= -.53858943E+03 E0= -.53858943E+03  d E =-.109700E-24
  in kB      -4.29821    -3.68109    -4.38359    -5.60512     0.16714     0.03964
  largest force 8.2 meV/Å
point 8
DAV:  14    -0.538589439554E+03   -0.38755E-07   -0.32895E-07  1520   0.509E-03
   1 F= -.53858944E+03 E0= -.53858944E+03  d E =-.134011E-24
  in kB      -4.28686    -3.68049    -4.36516    -5.67177     0.14997     0.05846
  largest force 5.9 meV/Å
point 9
DAV:  14    -0.538589437743E+03   -0.27088E-07   -0.24420E-07  1440   0.463E-03
   1 F= -.53858944E+03 E0= -.53858944E+03  d E =-.141296E-24
  in kB      -4.32503    -3.70564    -4.39511    -5.65294     0.14650     0.04537
  largest force 3.3 meV/Å
point 10
DAV:  14    -0.538589437806E+03   -0.13570E-08   -0.11247E-08  1440   0.856E-04
   1 F= -.53858944E+03 E0= -.53858944E+03  d E =-.142197E-24
  in kB      -4.32466    -3.70519    -4.39551    -5.65280     0.14640     0.04505
  largest force 2.5 meV/Å
```

The last point's cell, positions and forces are:

```
  volume of cell :      631.47
      direct lattice vectors                 reciprocal lattice vectors
     4.920747200  0.037631000  0.001054500     0.203317634 -0.012600168 -0.000492775
     0.532027700  8.584855600 -0.000022100    -0.000889403  0.116539293 -0.008497351
     0.103874600  1.091248400 14.955359100    -0.000014337  0.000001061  0.066865685

 POSITION                                       TOTAL-FORCE (eV/Angst)
 -----------------------------------------------------------------------------------
      3.01413      2.28554      6.30105         0.000263     -0.000564      0.000117
      0.95138      4.38676      6.31279         0.000146     -0.000305      0.000351
      2.49720      7.72646      5.37597        -0.000328     -0.000286     -0.000474
      1.01027      3.77976      3.08425         0.000161     -0.000280     -0.000067
      2.20851      3.01098     14.55401        -0.000305     -0.000122      0.000119
      4.71357      6.18727      1.27621        -0.000056     -0.000227      0.000029
      0.73092      1.96711      4.64356         0.000203     -0.000090      0.000049
      3.09926      5.45884      4.39358         0.000152     -0.000334      0.000031
      3.18846      0.23789      1.06638         0.000110      0.000173      0.000164
      4.04117      9.00525      7.80413        -0.000870      0.002241      0.000543
      4.38727      7.60331      3.80824         0.000273      0.000249     -0.000163
      0.34573      1.44789      2.22048         0.000003      0.000115      0.000176
      2.10987      7.11630      2.88610        -0.000081     -0.000143     -0.000056
      3.59876      2.92536      3.43728         0.000036     -0.000041      0.000277
      3.93853      4.91866      7.88763         0.000393     -0.000489      0.000101
      4.17146      3.99715      0.36641         0.000068      0.000004     -0.000043
      4.70726      6.89955     13.71186         0.000087      0.000032      0.000228
      3.35578      1.04863     13.58984         0.000135      0.000406     -0.000325
      4.73888      3.88445     12.77865        -0.000079      0.000029      0.000362
      2.22632      7.98260      9.76424         0.000282     -0.000095      0.000642
      5.26776      6.77996      6.98364        -0.000195      0.000391     -0.000659
      4.66309      3.28714     10.30011        -0.000549     -0.000058     -0.000429
      3.47259      5.99372     10.70464        -0.000095     -0.000921     -0.000307
      0.75218      1.66967     11.86422         0.000272      0.000226     -0.000230
      1.41869      5.25124      8.62225        -0.000268      0.000269     -0.000212
      1.60949      4.87747      0.08228         0.000234     -0.000034      0.000245
      1.90206      3.87578     11.41699        -0.001167     -0.000767      0.000420
      2.49826      2.44614      8.82487        -0.000443     -0.001052     -0.001796
      4.31919      8.30800     11.11568         0.000406      0.000541      0.000216
      2.19746      7.44157     12.23732         0.000359      0.000354     -0.000450
      1.61843      9.35683     14.83006         0.000117      0.000104      0.000001
      1.12864      0.95619      7.42087         0.001816      0.000736      0.000023
      0.43074      5.27911      7.44054        -0.000415      0.000291      0.000329
      2.51404      1.57268      7.56753        -0.001158      0.000091      0.001530
      2.99465      6.97964      4.14910         0.000047     -0.000000     -0.000315
      5.08097      2.54788      3.32263        -0.000114      0.000103      0.000015
      2.46832      1.50597     14.73947         0.000260     -0.000053      0.000059
      5.04776      5.23528      0.10739         0.000104     -0.000139     -0.000168
      0.54300      3.18413     11.61418        -0.000588     -0.000456     -0.000321
      3.03538      7.45128     10.93646         0.000917     -0.000468      0.000132
      2.75681      7.07958      7.64753         0.000085     -0.000186     -0.000015
      5.23915      8.78767      5.77195        -0.000099      0.000041      0.000021
      2.79655      4.79694      2.05692         0.000081     -0.000149      0.000030
      4.83552      2.99767     14.89073        -0.000147     -0.000084      0.000141
      2.86920      5.23073     13.12548        -0.000079     -0.000067     -0.000014
      4.96856      1.05387      9.51474         0.000390      0.000484      0.000240
      2.17556      3.56418      4.96445        -0.000204      0.000110      0.000140
      5.33968      7.98224      2.03231         0.000323     -0.000168     -0.000121
      5.46306      8.61737     12.81769         0.000022      0.000537     -0.000291
      2.94425      4.28429      9.62602        -0.000505      0.000051     -0.000279
 -----------------------------------------------------------------------------------
    total drift:                               -0.000919      0.000590     -0.001100
```

Strain 6 reversed is ε₆ = −1.5%.

```
point 1
DAV:  12    -0.538553808108E+03    0.78868E-06   -0.17053E-06  2160   0.136E-02
   1 F= -.53855381E+03 E0= -.53855381E+03  d E =-.292035E-11
  in kB      -1.07305    -3.32629    -6.22269    17.76399    -1.22244    -0.61269
  largest force 484.4 meV/Å
point 2
DAV:  13    -0.538585511071E+03    0.35901E-06   -0.34132E-06  2144   0.142E-02
   1 F= -.53858551E+03 E0= -.53858551E+03  d E =-.154890E-43
  in kB      -2.81760    -3.22203    -2.48114     4.96196    -0.36807    -0.17392
  largest force 167.4 meV/Å
point 3
DAV:  14    -0.538585193432E+03   -0.42155E-06   -0.69173E-06  2344   0.149E-02
   1 F= -.53858519E+03 E0= -.53858519E+03  d E =-.778232E-37
  in kB      -3.05158    -2.63575    -2.24716     5.58095     0.24911    -0.09267
  largest force 124.2 meV/Å
point 4
DAV:  12    -0.538588108402E+03    0.17079E-05   -0.15014E-05  3000   0.165E-02
   1 F= -.53858811E+03 E0= -.53858811E+03  d E =-.249303E-35
  in kB      -2.62178    -2.77586    -2.28857     5.87469    -0.15101    -0.10522
  largest force 14.7 meV/Å
point 5
DAV:  14    -0.538588108643E+03    0.94633E-06   -0.91659E-06  2400   0.170E-02
   1 F= -.53858811E+03 E0= -.53858811E+03  d E =-.353413E-33
  in kB      -2.94173    -3.18067    -2.69459     6.15037    -0.10209    -0.10758
  largest force 10.7 meV/Å
point 6
DAV:  14    -0.538588374934E+03   -0.16919E-06   -0.18801E-06  1712   0.156E-02
   1 F= -.53858837E+03 E0= -.53858837E+03  d E =-.467824E-32
  in kB      -2.90030    -2.97126    -2.60568     6.12445    -0.09940    -0.20275
  largest force 5.4 meV/Å
point 7
DAV:  14    -0.538588409432E+03   -0.68103E-07   -0.33342E-07  1600   0.483E-03
   1 F= -.53858841E+03 E0= -.53858841E+03  d E =-.109261E-31
  in kB      -2.88698    -3.01423    -2.54979     6.09852    -0.15635    -0.11927
  largest force 3.6 meV/Å
point 8
DAV:  14    -0.538588414542E+03   -0.23247E-07   -0.24086E-07  1480   0.447E-03
   1 F= -.53858841E+03 E0= -.53858841E+03  d E =-.424750E-31
  in kB      -2.84395    -2.99171    -2.54469     6.07884    -0.15061    -0.12255
  largest force 1.9 meV/Å
point 9
DAV:  14    -0.538588414635E+03   -0.19645E-08   -0.15145E-08  1440   0.976E-04
   1 F= -.53858841E+03 E0= -.53858841E+03  d E =-.828866E-31
  in kB      -2.84482    -2.99220    -2.54428     6.07867    -0.15177    -0.12267
  largest force 2.0 meV/Å
```

The last point's cell, positions and forces are:

```
  volume of cell :      631.47
      direct lattice vectors                 reciprocal lattice vectors
     4.920736400 -0.036180200  0.001054500     0.203151492 -0.009551650 -0.000492774
     0.403307500  8.577840600 -0.000022100     0.000858686  0.116539062 -0.008497351
     0.087516600  1.089813000 14.955359100    -0.000014323  0.000000846  0.066865685

 POSITION                                       TOTAL-FORCE (eV/Angst)
 -----------------------------------------------------------------------------------
      2.95416      2.30509      6.32538         0.000413      0.000130     -0.000256
      0.86907      4.42425      6.29215         0.000242     -0.000624     -0.000191
      2.41117      7.67881      5.36633        -0.000284      0.000485      0.000703
      0.94149      3.78594      3.10518         0.000170      0.000204      0.000205
      2.20910      2.95498     14.53813         0.000160     -0.000242      0.000077
      4.63543      6.10392      1.27195         0.000185      0.000104      0.000036
      0.65723      1.97255      4.66120        -0.000033      0.000240     -0.000547
      3.02238      5.41920      4.37031         0.000083      0.000460     -0.000138
      3.20463      0.17185      1.04929         0.000055     -0.000160     -0.000418
      3.95852      9.04598      7.83672        -0.000668      0.000856     -0.000078
      4.28975      7.55793      3.78560        -0.000001      0.001078     -0.000280
      0.31469      1.46127      2.23272        -0.000197      0.000134      0.000199
      2.00329      7.08176      2.87828        -0.000142     -0.000349     -0.000199
      3.52938      2.85713      3.43929         0.000148      0.000008     -0.000002
      3.85362      4.82430      7.88705        -0.000920     -0.000087     -0.000398
      4.08964      3.91262      0.36976         0.000037     -0.000228     -0.000209
      4.61059      6.81194     13.71495        -0.000274      0.000245      0.000144
      3.34549      0.97217     13.57479         0.000149      0.000105      0.000349
      4.66214      3.80445     12.79020         0.000386     -0.000345     -0.000323
      2.14243      7.93543      9.76657        -0.000781     -0.000283     -0.000715
      5.13950      6.71918      7.01473         0.000665     -0.000050      0.000345
      4.54517      3.18528     10.31779         0.000413      0.000142      0.000143
      3.38461      5.94383     10.70932        -0.000456      0.000463     -0.000050
      0.72599      1.67988     11.87327        -0.000293      0.000486     -0.000171
      1.33743      5.24743      8.61292        -0.000032     -0.000509      0.000284
      1.52745      4.83906      0.08143        -0.000249      0.000232      0.000037
      1.79573      3.89529     11.39903         0.000911      0.000404      0.000195
      2.30909      2.41982      8.82433         0.001417     -0.001398      0.000057
      4.23080      8.24724     11.11738        -0.001143      0.000134      0.000165
      2.09318      7.40463     12.23600        -0.000407     -0.000628      0.000061
      1.47717      9.31558     14.82669        -0.000466     -0.000076      0.000224
      1.17257      0.80944      7.39215         0.001109      0.001218      0.000139
      0.33746      5.28274      7.44175        -0.000008     -0.000170      0.000343
      2.49169      1.54894      7.57444        -0.000299     -0.000442      0.000187
      2.89725      6.93900      4.13062         0.000065     -0.000247     -0.000264
      5.01133      2.48039      3.33664        -0.000020     -0.000056     -0.000148
      2.46933      1.44944     14.72319         0.000015     -0.000410     -0.000225
      4.97036      5.14661      0.10846         0.000109     -0.000290      0.000048
      0.45225      3.18250     11.61552        -0.000048     -0.000055     -0.000095
      2.94152      7.39945     10.94275         0.000204     -0.000235     -0.000079
      2.67175      7.07029      7.65421        -0.000012     -0.000682     -0.000159
      5.11727      8.68108      5.76740        -0.000152      0.000254     -0.000262
      2.72800      4.73785      2.05226         0.000104      0.000005     -0.000166
      4.83956      2.93443     14.89655         0.000151     -0.000100      0.000288
      2.79499      5.17002     13.13296        -0.000032      0.000060     -0.000116
      0.14528      1.00784      9.51566        -0.000084     -0.000253     -0.000046
      2.10899      3.55758      4.97883         0.000553      0.000266     -0.000375
      5.24735      7.90727      2.01335        -0.001015     -0.000134      0.000759
      0.43540      8.56749     12.82231         0.000774      0.000084      0.000617
      2.85445      4.24130      9.62088        -0.000501      0.000255      0.000309
 -----------------------------------------------------------------------------------
    total drift:                                0.000188     -0.001578      0.000628
```

### From the stresses to their changes

With a finite basis, VASP's normal stresses carry an offset, which its energies don't, and which falls as one over the volume. It can be read from any strain that changes the volume, provided that both its cells settled and stayed in the same state. Between the two signs, Simpson's rule gives the work per volume as (σ₊ + 4σ₀ + σ₋)·ε/3, and the excess of that over the rise in energy per volume, divided by the change in relative volume, is the offset.

| strain | work (MPa) | rise in energy (MPa) | change in relative volume | offset (GPa) |
| --- | --- | --- | --- | --- |
| 1 | 7.11 | -0.11 | 0.020 | 0.361 |
| 2 | 7.10 | -0.18 | 0.020 | 0.364 |
| 3 | 6.96 | -0.28 | 0.020 | 0.362 |

Their median, 0.362 GPa, times the unstrained volume over the cell's own, is taken off every normal stress from here on. The values span 0.003 GPa. That leaves the unstrained cell with a stress of 0.003 0.000 -0.002 -0.003 0.004 -0.004 GPa.

Strain 1. Less the offset, the relaxed stress is 1.276 0.478 0.483 0.047 -0.131 0.045 GPa, and the opposite strain's -1.325 -0.523 -0.537 -0.054 0.153 -0.050. Half their difference is 1.301 0.501 0.510 0.051 -0.142 0.047 GPa. From the first points, with the atoms clamped, it is 3.252 0.929 1.054 -0.029 -0.040 0.144 GPa. The atoms relaxed away from where the strain put them. Taking half the difference between the two signs, the root mean square and the largest shift of each element are, in mÅ: O 23.4 and 45.8; P 14.5 and 21.0; Ca 19.9 and 25.9; Sc 13.9 and 20.9.

Strain 2. Less the offset, the relaxed stress is 0.488 1.449 0.603 0.078 -0.081 0.025 GPa, and the opposite strain's -0.518 -1.491 -0.643 -0.084 0.085 -0.030. Half their difference is 0.503 1.470 0.623 0.081 -0.083 0.027 GPa. From the first points, with the atoms clamped, it is 0.927 3.312 0.991 -0.001 -0.083 -0.005 GPa. The atoms relaxed away from where the strain put them. Taking half the difference between the two signs, the root mean square and the largest shift of each element are, in mÅ: O 18.7 and 36.1; P 9.5 and 15.4; Ca 15.7 and 20.7; Sc 8.1 and 10.0.

Strain 3. Less the offset, the relaxed stress is 0.496 0.603 1.465 0.004 -0.090 0.046 GPa, and the opposite strain's -0.535 -0.644 -1.542 -0.012 0.117 -0.067. Half their difference is 0.516 0.624 1.503 0.008 -0.104 0.057 GPa. From the first points, with the atoms clamped, it is 1.051 0.991 3.295 0.076 0.033 -0.189 GPa. The atoms relaxed away from where the strain put them. Taking half the difference between the two signs, the root mean square and the largest shift of each element are, in mÅ: O 15.6 and 26.9; P 8.8 and 11.4; Ca 9.9 and 14.6; Sc 10.9 and 15.4.

Strain 4. Less the offset, the relaxed stress is 0.065 0.101 0.000 0.789 0.036 -0.023 GPa, and the opposite strain's -0.080 -0.134 -0.030 -0.781 -0.034 0.009. Half their difference is 0.072 0.118 0.015 0.785 0.035 -0.016 GPa. From the first points, with the atoms clamped, it is -0.043 0.000 0.115 1.826 -0.283 -0.123 GPa. The atoms relaxed away from where the strain put them. Taking half the difference between the two signs, the root mean square and the largest shift of each element are, in mÅ: O 16.0 and 36.6; P 10.4 and 16.7; Ca 16.8 and 22.1; Sc 11.4 and 15.6.

Strain 5. Less the offset, the relaxed stress is -0.242 -0.134 -0.186 0.029 0.833 -0.016 GPa, and the opposite strain's 0.184 0.108 0.128 -0.038 -0.813 0.011. Half their difference is -0.213 -0.121 -0.157 0.034 0.823 -0.013 GPa. From the first points, with the atoms clamped, it is -0.057 -0.120 0.053 -0.283 1.948 -0.054 GPa. The atoms relaxed away from where the strain put them. Taking half the difference between the two signs, the root mean square and the largest shift of each element are, in mÅ: O 18.1 and 39.7; P 12.5 and 21.4; Ca 16.3 and 27.3; Sc 13.2 and 17.6.

Strain 6. Less the offset, the relaxed stress is 0.071 0.009 0.078 -0.015 -0.005 0.565 GPa, and the opposite strain's -0.077 -0.063 -0.108 0.015 0.012 -0.608. Half their difference is 0.074 0.036 0.093 -0.015 -0.008 0.587 GPa. From the first points, with the atoms clamped, it is 0.221 -0.001 -0.278 -0.123 -0.055 1.766 GPa. The atoms relaxed away from where the strain put them. Taking half the difference between the two signs, the root mean square and the largest shift of each element are, in mÅ: O 28.1 and 76.5; P 13.5 and 21.7; Ca 27.7 and 56.4; Sc 14.5 and 16.6.

### Checks

The energies give a second estimate of each strain's stiffness, ε·Cε/|ε|², which owes nothing to the stresses. It can be much noisier, since the number of plane waves changes in steps with the cell, and so is only a check against gross errors. The sag is the work done on a cell, by the trapezoid rule, less its rise in energy, as a mean over the two signs. It is near zero if the response is linear, and large if the atoms or electrons fell into another state.

| strain | stiffness from the stresses (GPa) | from the energies (GPa) | mean sag (meV/atom) | largest shift of an atom (mÅ) | largest stress that the fit misses (GPa) |
| --- | --- | --- | --- | --- | --- |
| 1 | 130.1 | 131.2 | -0.004 | 46.6 | 0.003 |
| 2 | 147.0 | 146.0 | 0.004 | 37.6 | 0.003 |
| 3 | 150.3 | 148.3 | 0.008 | 27.4 | 0.004 |
| 4 | 52.3 | 51.1 | 0.011 | 38.8 | 0.001 |
| 5 | 54.9 | 54.6 | 0.002 | 39.8 | 0.002 |
| 6 | 39.1 | 39.4 | -0.003 | 96.1 | 0.002 |

To test the k-mesh, strain 1's relaxed cells were calculated again on a 5×3×2 mesh, without relaxing further. Less the offset, the stress came out, in GPa, as:

```
strain 1          1.2756 0.4776 0.4822 0.0472 -0.1321 0.0446
strain 1 reversed -1.3254 -0.5225 -0.5363 -0.0540 0.1534 -0.0494
```

Divided by the strain's smallest component, 1%, the change in half their difference moves a constant by at most 0.05 GPa.

To test the strain's size, strain 6 was repeated at half of it.

For ε₆ = 0.75%, the points were:

```
point 1
DAV:  11    -0.538593676794E+03   -0.10346E-06   -0.18301E-05  3288   0.163E-02
   1 F= -.53859368E+03 E0= -.53859368E+03  d E =-.490745E-18
  in kB      -4.60371    -3.47055    -2.10582    -8.76072     0.64169     0.22362
  largest force 237.7 meV/Å
point 2
DAV:  14    -0.538602125135E+03    0.65102E-07   -0.21787E-05  3520   0.186E-02
   1 F= -.53860213E+03 E0= -.53860213E+03  d E =-.120101E-43
  in kB      -4.14671    -3.87401    -4.26059    -2.55909     0.07234     0.03281
  largest force 27.0 meV/Å
point 3
DAV:  11    -0.538602250622E+03    0.14166E-05   -0.18147E-05  3440   0.186E-02
   1 F= -.53860225E+03 E0= -.53860225E+03  d E =-.497726E-36
  in kB      -3.73121    -3.62181    -3.90333    -2.91718     0.08823     0.08299
  largest force 16.3 meV/Å
point 4
DAV:   8    -0.538602322797E+03   -0.88854E-07   -0.14174E-05  3080   0.288E-02
   1 F= -.53860232E+03 E0= -.53860232E+03  d E =-.103790E-32
  in kB      -3.97755    -3.76956    -4.00521    -2.94375     0.10186     0.03961
  largest force 6.2 meV/Å
point 5
DAV:  14    -0.538572244207E+03    0.20126E-05   -0.23917E-06  2016   0.151E-02
   1 F= -.53857224E+03 E0= -.53857224E+03  d E =-.247512E-30
  in kB      -9.27336    -7.14807    -7.07989    -2.51123     0.01886    -0.86774
  largest force 509.5 meV/Å
point 6
DAV:  15    -0.538602251900E+03   -0.99309E-06   -0.23659E-05  3544   0.228E-02
   1 F= -.53860225E+03 E0= -.53860225E+03  d E =-.130151E-26
  in kB      -4.12129    -3.77678    -4.06709    -2.85000     0.12872    -0.01401
  largest force 7.3 meV/Å
point 7
DAV:  14    -0.538602232638E+03   -0.13591E-06   -0.18118E-06  1608   0.110E-02
   1 F= -.53860223E+03 E0= -.53860223E+03  d E =-.712756E-26
  in kB      -4.19174    -3.79263    -4.11314    -2.83299     0.10835    -0.04462
  largest force 14.5 meV/Å
point 8
DAV:  14    -0.538602280922E+03   -0.83903E-07   -0.11517E-06  1544   0.848E-03
   1 F= -.53860228E+03 E0= -.53860228E+03  d E =-.185570E-25
  in kB      -4.11860    -3.77211    -4.10881    -2.80307     0.09777    -0.01267
  largest force 12.3 meV/Å
point 9
DAV:  14    -0.538602313792E+03   -0.55192E-07   -0.75055E-07  1576   0.715E-03
   1 F= -.53860231E+03 E0= -.53860231E+03  d E =-.286154E-25
  in kB      -4.03270    -3.74893    -4.06367    -2.79619     0.08505     0.01315
  largest force 3.8 meV/Å
point 10
DAV:  14    -0.538602313941E+03   -0.12187E-08   -0.15380E-08  1440   0.102E-03
   1 F= -.53860231E+03 E0= -.53860231E+03  d E =-.367629E-25
  in kB      -4.03196    -3.75061    -4.06225    -2.79698     0.08493     0.01214
  largest force 4.0 meV/Å
```

For ε₆ = −0.75%, the points were:

```
point 1
DAV:  11    -0.538593625995E+03    0.13175E-05   -0.84935E-06  2568   0.160E-02
   1 F= -.53859363E+03 E0= -.53859363E+03  d E =-.488191E-43
  in kB      -2.47380    -3.57926    -4.98345     8.88243    -0.58534    -0.32089
  largest force 239.7 meV/Å
point 2
DAV:  12    -0.538601937110E+03    0.97186E-06   -0.10553E-05  2744   0.136E-02
   1 F= -.53860194E+03 E0= -.53860194E+03  d E =-.507597E-44
  in kB      -3.24070    -3.42392    -3.06079     2.52278    -0.10910    -0.07393
  largest force 43.4 meV/Å
point 3
DAV:  12    -0.538602126026E+03   -0.28921E-06   -0.17626E-06  1960   0.103E-02
   1 F= -.53860213E+03 E0= -.53860213E+03  d E =-.557666E-30
  in kB      -3.35803    -3.32450    -3.07852     2.98181     0.01940    -0.09267
  largest force 25.4 meV/Å
point 4
DAV:   8    -0.538602252424E+03   -0.48126E-06   -0.23728E-06  2144   0.151E-02
   1 F= -.53860225E+03 E0= -.53860225E+03  d E =-.357523E-28
  in kB      -3.33915    -3.31746    -3.18842     3.21229    -0.01563    -0.14764
  largest force 10.8 meV/Å
point 5
DAV:  14    -0.538534525425E+03   -0.88736E-06   -0.24850E-05  3872   0.333E-02
   1 F= -.53853453E+03 E0= -.53853453E+03  d E =-.220261E-26
  in kB      -3.75852    -5.30295    -7.32433     7.87719    -1.47631    -1.17543
  largest force 484.3 meV/Å
point 6
DAV:  17    -0.538602206164E+03    0.20009E-07   -0.42240E-06  2280   0.113E-02
   1 F= -.53860221E+03 E0= -.53860221E+03  d E =-.333806E-28
  in kB      -3.26398    -3.31917    -3.15145     3.26161    -0.07288    -0.16050
  largest force 22.7 meV/Å
point 7
DAV:  14    -0.538602284845E+03   -0.21058E-06   -0.22508E-06  1616   0.131E-02
   1 F= -.53860228E+03 E0= -.53860228E+03  d E =-.303027E-28
  in kB      -3.31579    -3.43493    -3.22978     3.17626    -0.07972    -0.11738
  largest force 19.4 meV/Å
point 8
DAV:  14    -0.538602314208E+03   -0.27940E-08   -0.84690E-07  1584   0.805E-03
   1 F= -.53860231E+03 E0= -.53860231E+03  d E =-.322422E-28
  in kB      -3.33048    -3.40003    -3.21140     3.06972    -0.05083    -0.08713
  largest force 7.2 meV/Å
point 9
DAV:  14    -0.538602321558E+03   -0.21442E-07   -0.19558E-07  1448   0.402E-03
   1 F= -.53860232E+03 E0= -.53860232E+03  d E =-.288056E-28
  in kB      -3.30082    -3.38934    -3.16718     3.07757    -0.04682    -0.09344
  largest force 4.6 meV/Å
point 10
DAV:  14    -0.538602321640E+03   -0.10405E-08   -0.13805E-08  1440   0.903E-04
   1 F= -.53860232E+03 E0= -.53860232E+03  d E =-.298213E-28
  in kB      -3.30082    -3.39021    -3.16696     3.07774    -0.04737    -0.09344
  largest force 4.3 meV/Å
```

Less the offset, the relaxed stress is 0.041 0.013 0.044 -0.008 -0.001 0.280 GPa, and the opposite strain's -0.032 -0.023 -0.045 0.005 0.009 -0.308. Half their difference is 0.037 0.018 0.045 -0.007 -0.005 0.294 GPa. Doubled, that is 0.073 0.036 0.090 -0.013 -0.011 0.587 GPa, against the whole strain's 0.074 0.036 0.093 -0.015 -0.008 0.587. The difference has a part of 0.0012 GPa that is common to the three normal stresses, and at most 0.0022 GPa besides. The first is read as noise in the pressure, which any strain would have, and over a normal strain of 1% it is 0.12 GPa in a constant. The second holds noise as well as any curvature, and over the whole strain's smallest component, 1.5%, it is 0.14 GPa.

### The tensor

A least-squares fit of a tensor with the crystal's symmetry to all these stresses has 15 to spare. It leaves at most 0.35 GPa unexplained in a constant, and a standard deviation of 0.21 GPa. With the atoms relaxed it is, in GPa:

```
   130.1     50.2     51.3      4.9    -14.2      4.9
    50.2    147.0     62.3      7.9     -8.1      2.5
    51.3     62.3    150.3      0.9    -10.4      6.0
     4.9      7.9      0.9     52.3      2.3     -1.0
   -14.2     -8.1    -10.4      2.3     54.9     -0.7
     4.9      2.5      6.0     -1.0     -0.7     39.1
```

With the atoms clamped it is:

```
   325.2     92.8    105.2     -2.9     -3.9     14.6
    92.8    331.2     99.1      0.0     -8.1     -0.2
   105.2     99.1    329.5      7.7      3.5    -18.7
    -2.9      0.0      7.7    121.7    -18.9     -8.2
    -3.9     -8.1      3.5    -18.9    129.9     -3.6
    14.6     -0.2    -18.7     -8.2     -3.6    117.7
```

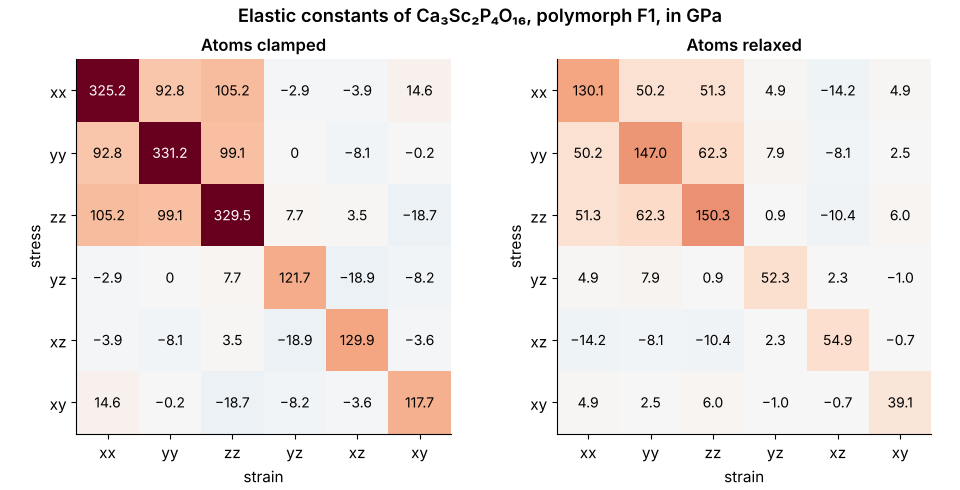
The elastic constants of polymorph F1 in GPa, with the atoms carried along by the strain (left) and after they relax (right). The atoms' own relaxation lowers the six diagonal constants by 54 to 67%.

The error bar of a constant is taken as the root of the summed squares of the fit's scatter, the change with the mesh and the change with the size of the strain, which is √(0.21² + 0.05² + 0.14²) = 0.26 GPa. A constant with an index of 1, 2 or 3 also has the noise in the pressure, which makes √(0.26² + 0.12²) = 0.29 GPa. It covers those alone, as far as the runs here test them. It leaves out the cutoff, the Fourier grids, the limit on forces, the stress left in the unstrained cell, the functional's error and the effect of temperature.

A crystal is mechanically stable if every strain costs energy, which needs all six eigenvalues to be positive in Kelvin's form, where each shear's row and column is multiplied by √2. They are 76.0, 83.7, 85.7, 102.2, 113.6 and 258.9 GPa. It is mechanically stable, since the tensor's least eigenvalue is 76.0 GPa, for a strain in the proportions ε₁ = −0.15, ε₂ = 0.18, ε₃ = −0.14, ε₅ = −0.09, ε₆ = 1. This tests uniform strains only. The atoms relax within each strained cell's own size and symmetry, so an unstable vibration need not show.

### A polycrystal's moduli

The compliance is the tensor's inverse. In 1/TPa it is:

```
    9.66    -2.21    -2.22    -0.62     1.77    -0.70
   -2.21     8.86    -2.90    -1.09     0.24     0.13
   -2.22    -2.90     8.69     0.45     0.62    -0.85
   -0.62    -1.09     0.45    19.38    -1.04     0.56
    1.77     0.24     0.62    -1.04    18.88    -0.01
   -0.70     0.13    -0.85     0.56    -0.01    25.80
```

Voigt's bound gives every grain the same strain. With A = C₁₁ + C₂₂ + C₃₃ = 427.4, B = C₁₂ + C₁₃ + C₂₃ = 163.8 and D = C₄₄ + C₅₅ + C₆₆ = 146.3 GPa, the bulk modulus is (A + 2B)/9 = 83.9 GPa and the shear modulus (A − B + 3D)/15 = 46.8 GPa. Reuss's bound gives every grain the same stress. The same sums of the compliance are A′ = 27.21, B′ = -7.34 and D′ = 64.05 per TPa, so the bulk modulus is 1/(A′ + 2B′) = 79.8 GPa and the shear modulus 15/(4A′ − 4B′ + 3D′) = 45.4 GPa.

Hill's means of the two bounds are K = 81.8 GPa and G = 46.1 GPa. Young's modulus is then 9KG/(3K + G) = 116.5 GPa, and Poisson's ratio (3K − 2G)/(6K + 2G) = 0.263. The universal index of anisotropy comes from the ratios of the bounds, as 5 × 46.837/45.410 + 83.893/79.785 − 6 = 0.21, where an isotropic solid has 0.

Pugh's ratio K/G is 1.77. The larger it is, the more easily the crystal shears for its resistance to compression.

### How it depends on direction

Written with four indices, C_ijkl is the entry of Voigt's matrix, and S_ijkl is that of the compliance above, halved for each of its two pairs of indices that is a shear. Along a unit vector n, Young's modulus is 1/(S_ijkl n_i n_j n_k n_l), and the linear compressibility, by which a pressure shortens that direction, is S_ijkk n_i n_j. The shear modulus and Poisson's ratio also depend on a second direction at right angles, so the table has their ranges. The squares of the three sound speeds are the eigenvalues of C_ijkl n_j n_l over the density. The directions are those of the conventional cell.

| direction | Young's modulus (GPa) | linear compressibility (1/TPa) | shear modulus (GPa) | Poisson's ratio | sound speeds (km/s) |
| --- | --- | --- | --- | --- | --- |
| [1 0 0] | 103.5 | 5.23 | 38.8 to 53.0 | 0.20 to 0.26 | 3.54, 4.10, 6.55 |
| [0 1 0] | 112.6 | 3.67 | 39.0 to 52.1 | 0.25 to 0.34 | 3.56, 4.10, 6.91 |
| [0 0 1] | 114.4 | 3.49 | 49.9 to 55.7 | 0.24 to 0.36 | 4.05, 4.25, 6.99 |
| [1 1 0] | 104.5 | 3.52 | 43.2 to 55.7 | 0.27 to 0.37 | 3.73, 4.25, 6.81 |
| [1 −1 0] | 104.8 | 4.64 | 40.4 to 49.8 | 0.25 to 0.26 | 3.61, 4.00, 6.65 |
| [1 0 1] | 113.3 | 4.41 | 45.2 to 51.1 | 0.17 to 0.33 | 3.89, 4.10, 6.75 |
| [1 0 −1] | 123.0 | 2.90 | 50.9 to 53.6 | 0.25 to 0.39 | 4.05, 4.16, 7.30 |
| [0 1 1] | 126.6 | 3.09 | 46.2 to 47.5 | 0.29 to 0.32 | 3.88, 3.98, 7.24 |
| [0 1 −1] | 126.3 | 4.04 | 42.7 to 49.5 | 0.23 to 0.26 | 3.73, 4.04, 7.06 |
| [1 1 1] | 126.4 | 3.63 | 42.3 to 46.6 | 0.22 to 0.32 | 3.73, 3.90, 7.11 |
| [1 1 −1] | 137.6 | 3.35 | 41.4 to 50.6 | 0.23 to 0.31 | 3.67, 4.05, 7.36 |
| [1 −1 1] | 115.5 | 4.94 | 42.3 to 48.2 | 0.15 to 0.28 | 3.71, 3.99, 6.71 |
| [1 −1 −1] | 125.8 | 2.83 | 45.4 to 51.9 | 0.24 to 0.41 | 3.84, 4.14, 7.31 |

Over all directions, given as Cartesian unit vectors, Young's modulus runs from 91.7 GPa along (0.83, -0.49, 0.27) to 147.3 GPa along (-0.66, -0.23, 0.72), and the linear compressibility runs from 2.78 per TPa along (-0.39, 0.29, 0.88) to 6.29 per TPa along (0.81, -0.34, 0.47). The shear modulus runs from 38.3 to 56.5 GPa, and Poisson's ratio from 0.11 to 0.45.

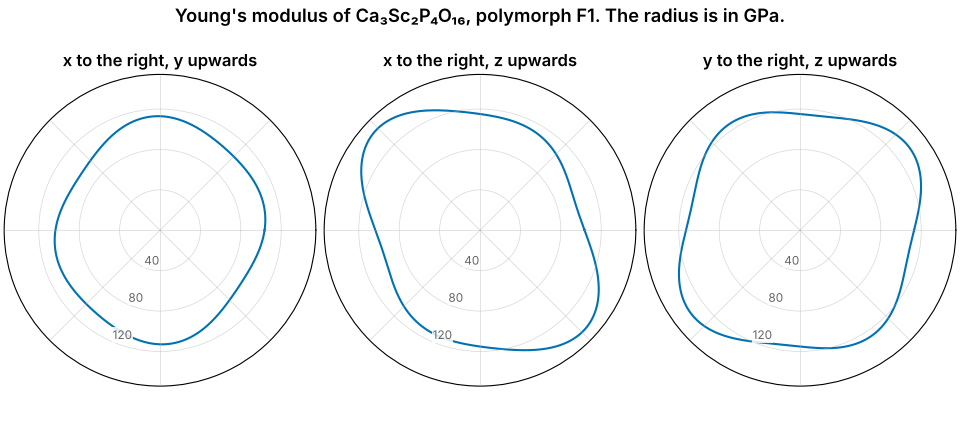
Young's modulus of polymorph F1 along each direction in the three Cartesian planes. An isotropic solid would give three equal circles. Over all directions, in these planes or not, it runs from 91.7 to 147.3 GPa.

### Sound and the Debye temperature

With the standard atomic masses, the cell's 1180.05 u in 631.51 Å³ make a density ρ of 3.103 g/cm³. In a polycrystal the longitudinal speed is √((K + 4G/3)/ρ) = 6.797 km/s and the transverse √(G/ρ) = 3.855 km/s. With these as v_l and v_t, Debye's mean speed is v = [(2/v_t³ + 1/v_l³)/3]^(−1/3) = 4.287 km/s. Averaging the single crystal's own 1/v³ over directions gives 4.271 km/s instead. With 50 atoms in the cell, Debye's wave number is k_D = (6π² N/V)^(1/3) = 1.6737 per Å, and the Debye temperature is ħ k_D v/k_B = 548 K. It governs the lattice's heat capacity at low temperatures, and ignores the optical branches.

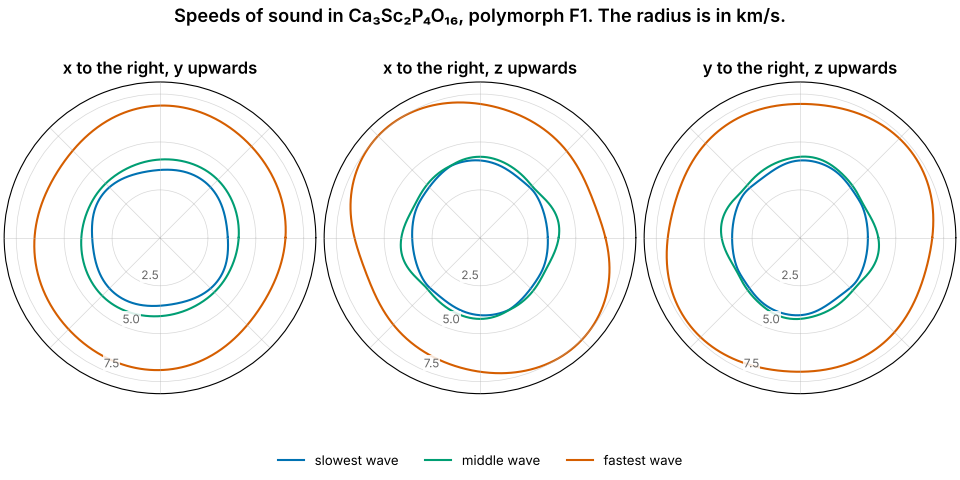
The phase speeds of the three sound waves of polymorph F1 along each direction in the three Cartesian planes. In these planes the slowest falls to 3.52 km/s, and the fastest reaches 7.53 km/s.

For error bars, the working above was repeated on 1,000 tensors. In each, every independent constant was shifted by a Gaussian draw with a standard deviation of 0.26 GPa. The noise in the pressure, 0.12 GPa, was drawn once for all the constants whose indices are both at most 3, and separately for each that has one such index. Half the range that holds the middle 68% of the results gives K = 81.8 ± 0.2 GPa, G = 46.1 ± 0.1 GPa, a Young's modulus of 116.5 ± 0.2 GPa, a Poisson's ratio of 0.263 ± 0.001, a longitudinal speed of 6.797 ± 0.005 km/s, a transverse speed of 3.855 ± 0.004 km/s and a Debye temperature of 548 ± 1 K. These leave out the uncertainty of Hill's mean itself, which the bounds put within ±2.1 GPa for K and ±0.7 GPa for G.

### Films

A film that is held to a substrate has an equal strain e in its plane and no stress on its faces. Its energy per volume is M e², where M is the plane's biaxial modulus, and its strain along the normal is proportional to e. The tensor gives these for the low-index planes:

| plane | biaxial modulus (GPa) | normal strain over e | energy at a misfit of 2% (meV/atom) |
| --- | --- | --- | --- |
| (1 0 0) | 171.4 | -0.76 | 5.4 |
| (0 1 0) | 147.3 | -0.77 | 4.6 |
| (0 0 1) | 142.3 | -0.74 | 4.5 |
| (1 1 0) | 149.8 | -0.79 | 4.7 |
| (1 0 1) | 182.5 | -0.80 | 5.8 |
| (1 0 −1) | 164.9 | -0.66 | 5.2 |
| (1 −1 0) | 167.5 | -0.83 | 5.3 |
| (0 1 1) | 152.9 | -0.66 | 4.8 |
| (0 1 −1) | 161.4 | -0.70 | 5.1 |
| (1 1 1) | 157.6 | -0.79 | 5.0 |
| (1 1 −1) | 151.9 | -0.71 | 4.8 |
| (1 −1 1) | 179.3 | -0.85 | 5.7 |
| (1 −1 −1) | 159.0 | -0.75 | 5.0 |

### How far to trust it

These are the constants of a perfect crystal at 0 K without vibrations. Warming usually softens a crystal, and pores soften a polycrystal much more. No error bar here covers the functional's own error. The cell has no centre of inversion, so a strain may polarise it. These constants are at zero electric field, and the sound speeds leave out the stiffening that such a polarisation would bring.

## Compression and biaxial strain of Ca3Sc2P4O16, polymorph F1

The elastic constants hold for small strains. These calculations go further, to see how the crystal stiffens under pressure, which of its bonds give way, and what it would cost to hold it to a substrate. They also follow its gap.

The values are for this polymorph's structure F1-1.

### The set-up

The settings and the unstrained structure are those of the elastic constants: VASP with plane waves up to 600 eV and r²SCAN+rVV10, in a cell of 50 atoms with a 4×2×1 k-mesh. There is no spin polarisation or spin–orbit coupling. Normal stresses first have the finite basis's offset taken off, which the strained cells put at 0.362 GPa, with tension positive, times the unstrained volume over the cell's own. The unstrained cell keeps a stress of 0.003 0.000 -0.002 -0.003 0.004 -0.004 GPa, with tension positive and in the order xx, yy, zz, yz, xz, xy. All pressures, stresses and energies here are counted from the unstrained cell's. A gap is the least over the k-mesh and the two k-points at which an earlier k-mesh had its band edges, so an edge that moved elsewhere, or to another k-point that was equivalent before the strain, would be missed. The k-points are in the calculated cell's reciprocal vectors. A relaxation starts from a guess in the open learned potential PET-OMat, as far as that stays near the start, and DFT takes it to forces under 10 meV/Å, or 20 after eight points. One that doesn't get there may end by repeating its best geometry. For each point the listings have VASP's last cycle, its energy in eV and its stress, and then the largest force. The stress is in kbar, in the order xx, yy, zz, xy, yz, zx, and is positive in compression, so a tenth of the mean of the first three is a pressure in GPa. The unstrained cell's last point was:

```
DAV:   5    -0.538606405539E+03   -0.54835E-07   -0.59474E-07  1584   0.661E-03
   1 F= -.53860641E+03 E0= -.53860641E+03  d E =-.416020E-29
  in kB      -3.64445    -3.61878    -3.60201     0.03890     0.03249    -0.04048
```

The levels, in eV, are:

```
on the mesh  k = 0.5000 0.0000 0.0000  highest filled 2.9977  lowest empty 8.0048
on the mesh  k = 0.5000 0.5000 0.0000  highest filled 2.9735  lowest empty 8.0012
at an edge   k = 0.4000 0.0000 0.0000  highest filled 2.9929  lowest empty 8.0166
at an edge   k = 0.4000 0.3333 0.5000  highest filled 2.9660  lowest empty 8.0132
```

The gap is 8.0012 − 2.9977 = 5.0035 eV.

### Under pressure

At each pressure the cell and the atoms relax to the least enthalpy, E + PV. The cell keeps its atoms and whatever symmetry it has, so a transition that needs a larger or less symmetric one would not show. Space groups are those found within 0.01 Å.

At a target of 2.00 GPa the points were:

```
point 1
DAV:  11    -0.538487710150E+03    0.14552E-05   -0.70861E-06  2496   0.157E-02
   1 F= -.53848771E+03 E0= -.53848771E+03  d E =-.271248E-37
  in kB      14.41198    14.95125    14.88196     0.15436    -0.09844    -0.12556
  largest force 107.2 meV/Å
point 2
DAV:  13    -0.538503329580E+03    0.82626E-06   -0.22914E-05  4088   0.247E-02
   1 F= -.53850333E+03 E0= -.53850333E+03  d E =-.856358E-17
  in kB      14.90349    14.79467    15.33307    -0.48288    -0.28584     0.06080
  largest force 303.1 meV/Å
point 3
DAV:  12    -0.538507131536E+03    0.21129E-06   -0.35142E-06  2128   0.118E-02
   1 F= -.53850713E+03 E0= -.53850713E+03  d E =-.174464E-14
  in kB      16.50110    16.51583    16.46619    -0.08679    -0.00464    -0.03429
  largest force 46.2 meV/Å
point 4
DAV:  12    -0.538509921410E+03    0.64073E-06   -0.10090E-05  2736   0.139E-02
   1 F= -.53850992E+03 E0= -.53850992E+03  d E =-.718180E-13
  in kB      16.58225    16.62205    16.39560    -0.00524    -0.09771    -0.17833
  largest force 41.5 meV/Å
point 5
DAV:  12    -0.538514472625E+03    0.95273E-06   -0.37918E-06  2192   0.122E-02
   1 F= -.53851447E+03 E0= -.53851447E+03  d E =-.115482E-11
  in kB      16.26620    16.26958    16.23366     0.06265    -0.19986    -0.12756
  largest force 41.1 meV/Å
point 6
DAV:  12    -0.538515703952E+03    0.94046E-06   -0.33270E-06  2192   0.108E-02
   1 F= -.53851570E+03 E0= -.53851570E+03  d E =-.379987E-11
  in kB      15.90134    15.93539    16.07237    -0.00186    -0.09919    -0.08981
  largest force 54.8 meV/Å
point 7
DAV:  11    -0.538515787875E+03    0.13695E-05   -0.15963E-05  3136   0.203E-02
   1 F= -.53851579E+03 E0= -.53851579E+03  d E =-.343706E-11
  in kB      16.26849    16.27601    16.35472     0.06653     0.07633    -0.04317
  largest force 13.2 meV/Å
point 8
DAV:   8    -0.538515169048E+03    0.16835E-05   -0.20154E-05  3472   0.324E-02
   1 F= -.53851517E+03 E0= -.53851517E+03  d E =-.251054E-11
  in kB      16.35582    16.38469    16.38571     0.04538     0.05627    -0.01236
  largest force 12.4 meV/Å
point 9
DAV:  13    -0.538492739550E+03    0.52548E-06   -0.96189E-06  2832   0.153E-02
   1 F= -.53849274E+03 E0= -.53849274E+03  d E =-.232201E-15
  in kB      16.23841    16.51870    15.83743    -0.37293    -0.64635    -0.04580
  largest force 228.2 meV/Å
point 10
DAV:  13    -0.538514531522E+03    0.54519E-07   -0.77415E-06  2640   0.168E-02
   1 F= -.53851453E+03 E0= -.53851453E+03  d E =-.280237E-11
  in kB      16.37117    16.41697    16.35140     0.03328     0.05175    -0.01514
  largest force 19.4 meV/Å
```

The last point's cell, positions and forces are:

```
  volume of cell :      616.57
      direct lattice vectors                 reciprocal lattice vectors
     4.871356064  0.007068206 -0.011592502     0.205298339 -0.011421105  0.000050137
     0.474057608  8.521394219  0.009909194    -0.000191029  0.117372443 -0.008708745
     0.057698112  1.102359027 14.855820000     0.000160329 -0.000087203  0.067319534

 POSITION                                       TOTAL-FORCE (eV/Angst)
 -----------------------------------------------------------------------------------
      2.99411      2.26392      6.28118        -0.000091      0.003978     -0.001411
      0.87477      4.32693      6.26828         0.000527     -0.002039     -0.000771
      2.43479      7.68652      5.33653         0.000377      0.001147      0.002035
      0.95905      3.78855      3.08332        -0.000031      0.001374     -0.000597
      2.13987      2.99995     14.43624        -0.000169      0.000540     -0.000076
      4.61363      6.12576      1.26133         0.000163      0.000330     -0.000113
      0.71952      1.94379      4.61260        -0.001152      0.000096      0.000215
      3.05726      5.40381      4.39957        -0.000519      0.000317     -0.000591
      3.14869      0.22578      1.06567         0.000687     -0.000089     -0.000940
      3.92706      8.91475      7.78620         0.007862     -0.011025      0.004326
      4.32581      7.53603      3.77924         0.000661     -0.000561     -0.000795
      0.36350      1.45558      2.18988         0.000318     -0.001560     -0.000680
      2.06099      7.02577      2.86050         0.000043      0.000003     -0.001367
      3.52407      2.84983      3.40589         0.000358     -0.000235     -0.001261
      3.78684      4.84308      7.78233        -0.001436      0.000453      0.001965
      4.10618      3.92572      0.37781        -0.001063     -0.000314     -0.001366
      4.57118      6.82415     13.60795         0.000055      0.000964     -0.001243
      3.27550      1.02811     13.48848        -0.000684      0.000385     -0.001195
      4.63901      3.87171     12.69028         0.000366     -0.000845     -0.001146
      2.09363      7.91965      9.69175        -0.000578      0.000166     -0.001480
      5.13526      6.69479      6.89594         0.000446      0.004805     -0.001459
      4.56656      3.26200     10.21875         0.001224     -0.002951     -0.000862
      3.40055      5.96208     10.59642         0.000914     -0.008984      0.002669
      0.71606      1.68572     11.80152         0.000464     -0.000232      0.001629
      1.29823      5.20668      8.57667         0.001551      0.002128      0.004174
      1.57882      4.86001      0.09647         0.000649     -0.000908     -0.000337
      1.84684      3.87910     11.34958         0.003192      0.004523      0.000674
      2.39702      2.40251      8.79218        -0.002560      0.003669      0.007889
      4.18775      8.28035     11.03097         0.003369      0.001101     -0.001113
      2.09249      7.36846     12.15278        -0.002586      0.003138      0.005832
      1.48804      9.28670     14.74016         0.000793     -0.001325     -0.000271
      1.08607      0.92828      7.34665        -0.016177     -0.010644     -0.001110
      0.33648      5.22938      7.37540        -0.000873     -0.003055     -0.001235
      2.46258      1.54261      7.52756         0.009740      0.009158     -0.005340
      2.93694      6.91764      4.12802        -0.000712     -0.000770      0.000406
      0.14135      2.49802      3.30084         0.000306      0.000152     -0.000002
      2.39552      1.49640     14.63420        -0.001906     -0.000557      0.001491
      4.96647      5.16859      0.10689        -0.001353      0.001441      0.000717
      0.48888      3.19348     11.54544         0.003360     -0.000009      0.001929
      2.92482      7.40035     10.84967        -0.004051      0.002823     -0.002646
      2.63644      7.01566      7.59225         0.000774      0.001845      0.000196
      5.08103      8.70745      5.72477        -0.000701      0.000837     -0.000806
      2.75722      4.74286      2.06010        -0.000264      0.000756     -0.000214
      4.73489      2.96521     14.77383        -0.001370     -0.000024     -0.001991
      2.76826      5.19716     13.05424         0.000554      0.000917     -0.002614
      4.91716      1.05559      9.43856        -0.002255      0.000912     -0.001826
      2.14319      3.53439      4.95222         0.001962     -0.001759     -0.001754
      5.26714      7.90398      2.00580        -0.001092      0.000875     -0.000104
      5.33118      8.53697     12.72921        -0.002090     -0.000142      0.001776
      2.84772      4.25400      9.55387         0.002998     -0.000807      0.000791
 -----------------------------------------------------------------------------------
    total drift:                                0.003385     -0.001197     -0.000623
```

The levels, in eV, are:

```
on the mesh  k = 0.5000 0.0000 0.0000  highest filled 3.2251  lowest empty 8.2880
on the mesh  k = 0.5000 0.5000 0.0000  highest filled 3.1907  lowest empty 8.2838
at an edge   k = 0.4000 0.0000 0.0000  highest filled 3.2200  lowest empty 8.3009
at an edge   k = 0.4000 0.3333 0.5000  highest filled 3.1858  lowest empty 8.2973
```

The gap is 8.2838 − 3.2251 = 5.0587 eV.

At a target of 5.00 GPa the points were:

```
point 1
DAV:  11    -0.538076441591E+03    0.20819E-05   -0.33779E-06  2176   0.139E-02
   1 F= -.53807644E+03 E0= -.53807644E+03  d E =-.107228E-26
  in kB      42.52573    42.86377    42.39131    -0.07106    -0.26799    -0.22521
  largest force 95.7 meV/Å
point 2
DAV:  14    -0.538091751050E+03    0.10310E-05   -0.47318E-06  2280   0.159E-02
   1 F= -.53809175E+03 E0= -.53809175E+03  d E =-.277755E-18
  in kB      43.87184    44.08516    44.50487    -0.57346    -0.47446     0.37472
  largest force 314.1 meV/Å
point 3
DAV:  12    -0.538085773754E+03    0.90054E-06   -0.10325E-05  2808   0.190E-02
   1 F= -.53808577E+03 E0= -.53808577E+03  d E =-.164426E-15
  in kB      47.32892    47.35801    47.04299     0.04160    -0.03193    -0.10604
  largest force 77.7 meV/Å
point 4
DAV:  12    -0.538086403896E+03    0.13715E-06   -0.41083E-06  2104   0.152E-02
   1 F= -.53808640E+03 E0= -.53808640E+03  d E =-.158195E-14
  in kB      46.23616    46.20567    46.37675    -0.11109     0.12026    -0.11477
  largest force 37.4 meV/Å
point 5
DAV:  12    -0.538093545008E+03    0.30637E-06   -0.15269E-06  2016   0.920E-03
   1 F= -.53809355E+03 E0= -.53809355E+03  d E =-.135099E-13
  in kB      45.96498    45.96051    46.03163     0.01101    -0.03282    -0.04083
  largest force 17.5 meV/Å
point 6
DAV:  11    -0.538094420985E+03    0.72771E-06   -0.89748E-06  2616   0.154E-02
   1 F= -.53809442E+03 E0= -.53809442E+03  d E =-.252874E-13
  in kB      46.10217    46.12346    46.13761     0.00052    -0.03701    -0.02471
  largest force 19.5 meV/Å
point 7
DAV:   8    -0.538093113848E+03   -0.90872E-06   -0.58489E-06  2232   0.254E-02
   1 F= -.53809311E+03 E0= -.53809311E+03  d E =-.356244E-13
  in kB      46.19409    46.21039    46.23797     0.02593     0.02032    -0.06023
  largest force 13.1 meV/Å
point 8
DAV:  16    -0.538015204548E+03   -0.46206E-06   -0.16051E-05  3096   0.152E-02
   1 F= -.53801520E+03 E0= -.53801520E+03  d E =-.124479E-17
  in kB      46.41765    45.13366    45.99641     0.23769     0.35581    -0.23663
  largest force 273.3 meV/Å
point 9
DAV:  14    -0.538093087085E+03    0.99915E-06   -0.37268E-06  2104   0.161E-02
   1 F= -.53809309E+03 E0= -.53809309E+03  d E =-.480250E-12
  in kB      46.31766    46.40220    46.40599     0.08854     0.13073    -0.04516
  largest force 34.6 meV/Å
point 10
DAV:   8    -0.538093242801E+03    0.99635E-06   -0.37144E-06  2096   0.164E-02
   1 F= -.53809324E+03 E0= -.53809324E+03  d E =-.151576E-11
  in kB      46.24387    46.26217    46.27521     0.04220     0.02970    -0.06144
  largest force 8.8 meV/Å
point 11
DAV:  15    -0.538070109123E+03    0.61486E-06   -0.59818E-06  2240   0.156E-02
   1 F= -.53807011E+03 E0= -.53807011E+03  d E =-.535512E-51
  in kB      43.92431    43.29077    43.70523    -0.39479    -0.88280     0.01782
  largest force 371.5 meV/Å
point 12
DAV:  14    -0.538093914989E+03   -0.21296E-05   -0.22293E-05  3496   0.197E-02
   1 F= -.53809391E+03 E0= -.53809391E+03  d E =-.105137E-10
  in kB      46.13301    46.12196    46.13042     0.01187    -0.03031    -0.05071
  largest force 22.8 meV/Å
point 13
DAV:   6    -0.538094147585E+03   -0.42770E-06   -0.12526E-05  3168   0.218E-02
   1 F= -.53809415E+03 E0= -.53809415E+03  d E =-.676255E-52
  in kB      46.10353    46.08421    46.12401     0.01675    -0.02464    -0.04420
  largest force 19.1 meV/Å
```

The last point's cell, positions and forces are:

```
  volume of cell :      597.12
      direct lattice vectors                 reciprocal lattice vectors
     4.806413096  0.011149078 -0.028435486     0.208087272 -0.011713806  0.000801581
     0.475052479  8.440450645  0.021738186    -0.000328040  0.118518675 -0.008979056
     0.006076670  1.115519943 14.724036369     0.000402348 -0.000197600  0.067930964

 POSITION                                       TOTAL-FORCE (eV/Angst)
 -----------------------------------------------------------------------------------
      2.98965      2.23402      6.24664        -0.001298     -0.001979      0.000866
      0.81608      4.22443      6.21783        -0.001756      0.003496      0.005650
      2.40281      7.65502      5.28834         0.003672     -0.001860     -0.007171
      0.92503      3.79454      3.07202        -0.000976     -0.000153      0.001288
      2.05007      3.01713     14.29124        -0.000079     -0.000300     -0.000377
      4.52642      6.09455      1.24363        -0.001048      0.000999     -0.000679
      0.74589      1.90673      4.56081        -0.000549     -0.000425      0.000968
      3.04231      5.35218      4.41232        -0.001775      0.004881     -0.000202
      3.08702      0.24999      1.07492        -0.000233      0.001237     -0.000467
      3.84172      8.78397      7.74193        -0.005989      0.006930     -0.000456
      4.30121      7.46963      3.75168        -0.003735     -0.003332      0.000754
      0.40254      1.45941      2.14074         0.000121      0.000122      0.000792
      2.05652      6.93060      2.83082         0.000556     -0.001034     -0.000446
      3.46329      2.78394      3.36587        -0.000401     -0.000331      0.000229
      3.64392      4.79296      7.64860         0.002495      0.001356     -0.000552
      4.06985      3.88205      0.38902        -0.000095      0.000474     -0.000152
      4.45227      6.77587     13.46914         0.000361     -0.000337     -0.000804
      3.17535      1.04632     13.36233         0.001444     -0.000390      0.000590
      4.55868      3.90756     12.56369        -0.001382      0.000818      0.001915
      1.97496      7.85828      9.59283         0.001684     -0.001014     -0.000247
      5.02883      6.61651      6.75593         0.001026     -0.007778      0.001346
      4.50838      3.28770     10.09928        -0.001488      0.000205     -0.000459
      3.35793      5.94524     10.45210         0.001346      0.002390      0.000376
      0.67949      1.70036     11.71401         0.001238     -0.002139      0.000454
      1.19619      5.15823      8.51109        -0.001207      0.000376     -0.002271
      1.58628      4.85956      0.11806         0.000094      0.000282      0.000770
      1.83914      3.86498     11.26543         0.002239      0.002827     -0.001758
      2.36745      2.35940      8.75111        -0.001089     -0.009229     -0.014210
      4.06971      8.27322     10.91835        -0.000778     -0.001032      0.000875
      2.01779      7.29415     12.03955         0.000401     -0.000656     -0.000586
      1.40232      9.21528     14.62021        -0.000529     -0.000094      0.000102
      1.01873      0.96093      7.27137         0.015429      0.010175      0.004660
      0.26853      5.16121      7.28503         0.002653      0.000090     -0.004804
      2.41043      1.51811      7.47399        -0.010335     -0.001483      0.008175
      2.91647      6.85750      4.10697         0.000936     -0.000962      0.002798
      0.15389      2.47538      3.26582         0.000187     -0.000043     -0.000402
      2.29918      1.51526     14.50478        -0.000377      0.000582      0.000396
      4.90537      5.13458      0.10627        -0.000094      0.000472     -0.000016
      0.47139      3.20557     11.45110        -0.002245     -0.000286     -0.000865
      2.83792      7.35901     10.73106         0.000680     -0.000805     -0.000063
      2.53294      6.94344      7.51465         0.001218     -0.003063      0.000593
      4.95925      8.65912      5.66296         0.001370      0.000036      0.000936
      2.74580      4.69547      2.06697        -0.000118      0.000624     -0.000625
      4.60103      2.95889     14.61034         0.000193     -0.000597      0.000543
      2.67521      5.18174     12.95761        -0.000503      0.000110      0.000776
      4.79794      1.10437      9.34003         0.000492     -0.000554      0.001064
      2.13513      3.50055      4.92819        -0.002431      0.002874      0.000970
      5.22399      7.84546      1.98212        -0.000176     -0.000946     -0.000638
      5.22110      8.47857     12.60737        -0.000615     -0.000062     -0.000497
      2.77396      4.23860      9.45787         0.001463     -0.000472      0.000859
 -----------------------------------------------------------------------------------
    total drift:                               -0.003473      0.000588     -0.003778
```

The levels, in eV, are:

```
on the mesh  k = 0.5000 0.0000 0.0000  highest filled 3.5334  lowest empty 8.6840
on the mesh  k = 0.5000 0.5000 0.0000  highest filled 3.4904  lowest empty 8.6788
at an edge   k = 0.4000 0.0000 0.0000  highest filled 3.5291  lowest empty 8.6983
at an edge   k = 0.4000 0.3333 0.5000  highest filled 3.4878  lowest empty 8.6940
```

The gap is 8.6788 − 3.5334 = 5.1454 eV.

At a target of 10.00 GPa the points were:

```
point 1
DAV:  11    -0.536779427535E+03    0.22410E-05   -0.36285E-06  2208   0.140E-02
   1 F= -.53677943E+03 E0= -.53677943E+03  d E =-.471289E-36
  in kB      89.28420    89.16782    89.01161    -0.15580    -0.76548    -0.39220
  largest force 134.5 meV/Å
point 2
DAV:  14    -0.536830271017E+03    0.71500E-06   -0.40512E-06  2272   0.176E-02
   1 F= -.53683027E+03 E0= -.53683027E+03  d E =-.684737E-23
  in kB      94.03794    93.38962    93.81506     0.06488     0.00044     1.17591
  largest force 315.8 meV/Å
point 3
DAV:  12    -0.536795592480E+03    0.20510E-05   -0.20454E-06  2072   0.182E-02
   1 F= -.53679559E+03 E0= -.53679559E+03  d E =-.210668E-16
  in kB      97.38949    97.40282    97.12530    -0.00473     0.08884    -0.18835
  largest force 91.5 meV/Å
point 4
DAV:  12    -0.536811669033E+03    0.63128E-06   -0.70143E-06  2544   0.142E-02
   1 F= -.53681167E+03 E0= -.53681167E+03  d E =-.961001E-13
  in kB      95.78986    95.81232    96.26735    -0.10511     0.11174    -0.04388
  largest force 74.6 meV/Å
point 5
DAV:  12    -0.536821334403E+03    0.24822E-07   -0.96967E-07  2000   0.926E-03
   1 F= -.53682133E+03 E0= -.53682133E+03  d E =-.222862E-11
  in kB      95.63654    95.58273    95.66276     0.06502    -0.02712     0.02672
  largest force 20.9 meV/Å
point 6
DAV:  11    -0.536821000814E+03    0.58867E-06   -0.74696E-06  2360   0.150E-02
   1 F= -.53682100E+03 E0= -.53682100E+03  d E =-.112098E-10
  in kB      95.92148    95.93053    95.97600     0.01440     0.00000    -0.00678
  largest force 15.3 meV/Å
point 7
DAV:   8    -0.536817414651E+03    0.76342E-06   -0.58039E-06  2392   0.242E-02
   1 F= -.53681741E+03 E0= -.53681741E+03  d E =-.105929E-51
  in kB      96.08374    96.11940    96.16806     0.01825     0.04675    -0.04693
  largest force 6.0 meV/Å
```

The last point's cell, positions and forces are:

```
  volume of cell :      569.61
      direct lattice vectors                 reciprocal lattice vectors
     4.709205472  0.010472384 -0.054264226     0.212399545 -0.011867223  0.002005415
     0.464879951  8.325703384  0.031257668    -0.000374094  0.120165679 -0.009274373
    -0.074574217  1.121636433 14.535763775     0.000793724 -0.000302706  0.068823265

 POSITION                                       TOTAL-FORCE (eV/Angst)
 -----------------------------------------------------------------------------------
      2.96335      2.18989      6.20459         0.001433     -0.000671     -0.001816
      0.71097      4.07455      6.13007         0.000146     -0.001564      0.000517
      2.33938      7.59207      5.21223         0.000857      0.000083      0.000447
      0.86214      3.79727      3.06280        -0.001079      0.000295      0.000931
      1.92350      3.02188     14.08432         0.000088      0.001740     -0.000058
      4.37992      6.04646      1.21578        -0.001537      0.000991      0.000604
      0.78049      1.84345      4.48389         0.000006     -0.000687     -0.000648
      3.00373      5.27061      4.41079        -0.000219     -0.000703      0.000198
      2.99649      0.27763      1.09031         0.000635      0.000661      0.001828
      3.71497      8.60149      7.67512        -0.000732      0.000145     -0.000376
      4.24603      7.36658      3.70114         0.000624     -0.000797     -0.000511
      0.44763      1.47163      2.06555         0.000440     -0.000332     -0.000754
      2.02873      6.79068      2.78259         0.000107     -0.000225      0.001073
      3.36580      2.67285      3.31724        -0.000660     -0.001278     -0.000150
      3.42990      4.70231      7.44846         0.000677     -0.000687     -0.000289
      4.00860      3.81507      0.39899        -0.000347     -0.000021      0.000217
      4.26143      6.69554     13.27128        -0.000577     -0.000027      0.000730
      3.02154      1.04684     13.18206         0.001568     -0.000406      0.000196
      4.45797      3.97539     12.37881        -0.001279      0.001078      0.001521
      1.78542      7.75593      9.44247        -0.000781      0.001356     -0.001341
      4.85646      6.49331      6.54930         0.000381     -0.000828      0.000260
      4.41513      3.31918      9.92804         0.000209      0.000426      0.001264
      3.28732      5.91873     10.21097         0.002618     -0.004451     -0.003025
      0.60157      1.72099     11.59910         0.002319     -0.000106     -0.000312
      1.04869      5.08557      8.39506        -0.000410      0.000211      0.000612
      1.58473      4.86864      0.15187        -0.001117      0.000868      0.000713
      1.83633      3.81707     11.13586        -0.000482      0.002742      0.000004
      2.30238      2.29112      8.69234         0.000026      0.000204     -0.002803
      3.87281      8.25256     10.75561         0.001304      0.002733     -0.000726
      1.88815      7.15997     11.85775        -0.001950     -0.001373      0.001864
      1.26062      9.09956     14.44051        -0.000116     -0.000962      0.000669
      0.92865      0.98519      7.16911         0.001036      0.000773     -0.000033
      4.87100      5.06898      7.08860        -0.000185      0.000672      0.000662
      2.33090      1.47382      7.40097        -0.001102     -0.000497      0.001305
      2.86860      6.76288      4.06528         0.000206     -0.000028      0.000232
      0.16304      2.43782      3.21889        -0.000434      0.000748      0.000145
      2.15633      1.52054     14.32152        -0.000640     -0.000815      0.000004
      4.80230      5.08656      0.10478         0.000359     -0.000634     -0.000582
      0.44306      3.22286     11.31458        -0.000077      0.000205     -0.001700
      2.69559      7.28391     10.54791        -0.001014      0.002729     -0.001132
      2.37850      6.83754      7.40121        -0.000614     -0.000423      0.000139
      4.78385      8.57347      5.56539        -0.000581      0.000048     -0.000664
      2.71859      4.60576      2.07665        -0.000019     -0.000196     -0.000051
      4.40672      2.93474     14.36172        -0.000244     -0.000465      0.001432
      2.51747      5.13538     12.83019        -0.000039     -0.000446      0.000298
      4.63645      1.16044      9.20611         0.000814     -0.000122     -0.000153
      2.11539      3.44970      4.90035         0.000201      0.001193      0.000322
      0.43582      7.74797      1.99651         0.000124     -0.000482     -0.000124
      5.04373      8.37252     12.42179         0.001788      0.000206      0.001120
      2.65670      4.20589      9.30732        -0.001731     -0.000880     -0.002059
 -----------------------------------------------------------------------------------
    total drift:                               -0.000934      0.002267     -0.000729
```

The levels, in eV, are:

```
on the mesh  k = 0.5000 0.0000 0.0000  highest filled 4.0074  lowest empty 9.3031
on the mesh  k = 0.5000 0.5000 0.0000  highest filled 3.9571  lowest empty 9.2969
at an edge   k = 0.4000 0.0000 0.0000  highest filled 4.0038  lowest empty 9.3182
at an edge   k = 0.4000 0.3333 0.5000  highest filled 3.9565  lowest empty 9.3122
```

The gap is 9.2969 − 4.0074 = 5.2895 eV.

Together, the points are:

| pressure (GPa) | volume (Å³/atom) | energy (meV/atom) | a, b, c (Å) | space group | gap (eV) | Ca–O (Å) | P–O (Å) | Sc–O (Å) |
| --- | --- | --- | --- | --- | --- | --- | --- | --- |
| 0.000 | 12.630 | 0.00 | 4.9207, 8.5941, 14.9954 | P1 | 5.003 | 2.4386 | 1.5378 | 2.1192 |
| 2.009 | 12.331 | 1.84 | 4.8714, 8.5346, 14.8968 | P1 | 5.059 | 2.4227 | 1.5353 | 2.1088 |
| 4.993 | 11.942 | 10.25 | 4.8065, 8.4538, 14.7662 | P1 | 5.145 | 2.4010 | 1.5321 | 2.0954 |
| 10.014 | 11.392 | 35.78 | 4.7095, 8.3387, 14.5792 | P1 | 5.290 | 2.3728 | 1.5272 | 2.0775 |

By 10.01 GPa the crystal's lengths have changed by -3.38% on average, and its mean bond lengths by -2.70% for Ca–O, -0.69% for P–O and -1.97% for Sc–O. The columns of bonds follow the same pairs of atoms at every pressure, those that at rest are within 1.2 times an atom's nearest distance and under 1 Å longer than the sum of the covalent radii, or else under 1.1 times that sum, counting only a cation's distances to anions.

The Birch–Murnaghan equation of third order is P = (3K/2)(x⁷ − x⁵)[1 + (3/4)(K′ − 4)(x² − 1)], with x = (V₀/V)^(1/3). With V₀ held at 12.630 Å³/atom, a fit to 4 points gives K = 80.5 ± 0.1 GPa and K′ = 3.64 ± 0.03, where the error bars are the standard errors of the fit. It returns the pressures 0.000 2.013 4.991 10.014 GPa, and misses none by more than 0.004. A single crystal under pressure has the same stress everywhere, so K should equal Reuss's bound from the elastic tensor, which is 79.8 GPa.

The parabola through the three points nearest to zero pressure gives the gap a slope of +26.8 ± 1.3 meV/GPa. Against the logarithm of the volume the slope, which is the gap's deformation potential, is -2.14 ± 0.10 eV. The error bar is the largest change as further points join the fit.

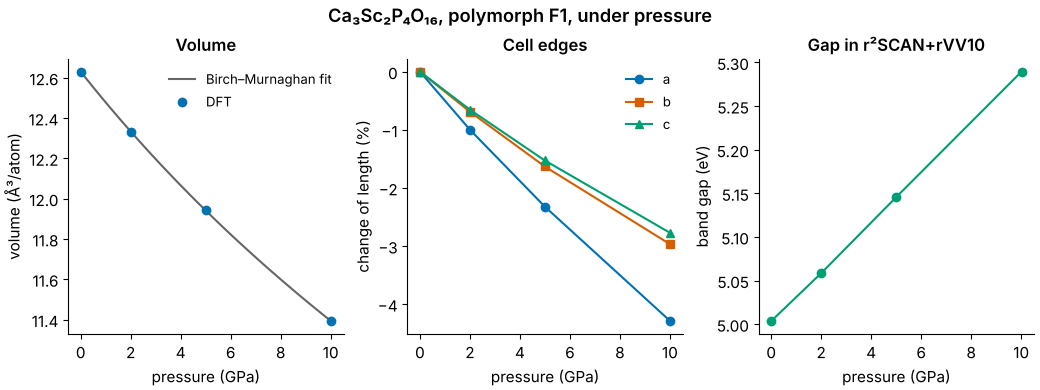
The volume of polymorph F1 against pressure (left), and the change in its cell's edges (middle) and its gap in DFT (right). That is the conventional P1 cell of these runs, whose a, b and c at rest are 4.92, 8.59 and 15.00 Å. At 10.01 GPa the volume is 9.8% smaller than at rest.

### As a strained film

The (0 0 1) planes are the lattice's most widely spaced, with the normal (0.00, 0.00, 1.00), and are the one orientation tried for a film. That plane is stretched or squeezed equally in all directions, as a substrate would hold it, with a positive misfit for a stretch, while the atoms, the thickness and the tilt of the cell's third axis relax. The cell is bulk crystal, with no surface or interface.

At a misfit of -2.0% the points were:

```
point 1
DAV:  11    -0.538344274917E+03    0.64361E-06   -0.81976E-06  2432   0.153E-02
   1 F= -.53834427E+03 E0= -.53834427E+03  d E =-.216359E-34
  in kB      19.30130    24.30440    -6.06208     0.99521    -0.08972    -0.06579
  largest force 95.0 meV/Å
point 2
DAV:  15    -0.538369907058E+03    0.22611E-06   -0.78945E-06  2672   0.153E-02
   1 F= -.53836991E+03 E0= -.53836991E+03  d E =-.466412E-15
  in kB      22.18088    25.21745    -5.38672     1.26315    -0.50846    -0.07179
  largest force 313.0 meV/Å
point 3
DAV:  12    -0.538374180751E+03    0.99608E-06   -0.85560E-06  2608   0.174E-02
   1 F= -.53837418E+03 E0= -.53837418E+03  d E =-.379490E-13
  in kB      24.04149    27.47786    -3.54300     1.19255    -0.07039    -0.00134
  largest force 49.8 meV/Å
point 4
DAV:  12    -0.538376205424E+03    0.80611E-06   -0.71619E-06  2488   0.135E-02
   1 F= -.53837621E+03 E0= -.53837621E+03  d E =-.156683E-11
  in kB      24.15334    27.09466    -3.21212     0.68831    -0.13920    -0.14413
  largest force 81.3 meV/Å
point 5
DAV:  12    -0.538377403119E+03    0.15615E-05   -0.95948E-06  2792   0.175E-02
   1 F= -.53837740E+03 E0= -.53837740E+03  d E =-.107621E-10
  in kB      24.32505    26.48571    -3.77490     0.53800    -0.13495    -0.10743
  largest force 43.0 meV/Å
point 6
DAV:  12    -0.538377700107E+03   -0.16482E-06   -0.21034E-06  1936   0.171E-02
   1 F= -.53837770E+03 E0= -.53837770E+03  d E =-.105931E-49
  in kB      24.42461    26.76915    -3.73717     0.21053     0.04446    -0.03001
  largest force 34.9 meV/Å
point 7
DAV:  11    -0.538377918469E+03    0.10943E-05   -0.21409E-05  3848   0.191E-02
   1 F= -.53837792E+03 E0= -.53837792E+03  d E =-.103874E-49
  in kB      24.55025    26.82519    -3.68589     0.35897     0.05370    -0.02579
  largest force 8.8 meV/Å
```

The last point's cell, positions and forces are:

```
  volume of cell :      615.81
      direct lattice vectors                 reciprocal lattice vectors
     4.822326235  0.000712309 -0.010714725     0.207370564 -0.011301447  0.000043147
     0.458315223  8.409718796  0.020932920    -0.000036847  0.118933646 -0.008676713
     0.057225392  1.108013888 15.187551825     0.000146349 -0.000171899  0.065855386

 POSITION                                       TOTAL-FORCE (eV/Angst)
 -----------------------------------------------------------------------------------
      2.96864      2.24750      6.43166         0.001547     -0.001220      0.000409
      0.85999      4.23320      6.44528        -0.000866      0.000568      0.000967
      2.41752      7.59081      5.45929         0.001121     -0.001463     -0.001607
      0.90963      3.78575      3.19083        -0.001605     -0.000465      0.000977
      2.13152      2.99021     14.73649        -0.000152      0.001907      0.000903
      4.55144      6.05876      1.29269         0.000071     -0.000715     -0.000820
      0.71187      1.89679      4.67327        -0.000538      0.000017     -0.001148
      3.02773      5.32301      4.49549         0.001526      0.001069     -0.001100
      3.12539      0.23332      1.06007        -0.001226     -0.001259      0.000149
      3.89525      8.80839      7.97505        -0.001472      0.001057     -0.003637
      4.28594      7.46185      3.87037        -0.001448      0.000351      0.000156
      0.36935      1.47156      2.22568         0.000069      0.000177     -0.000127
      2.03002      6.94957      2.96261         0.000254      0.000295     -0.001166
      3.45088      2.77568      3.49460         0.000024     -0.001844     -0.000015
      3.72865      4.75693      7.97349         0.002542      0.000486     -0.001092
      4.05581      3.86249      0.41788         0.000985      0.000547     -0.000049
      4.51885      6.74369     13.95609         0.000201     -0.000238     -0.000274
      3.25415      1.01333     13.80610         0.003397      0.003093     -0.004374
      4.59107      3.83018     12.98650        -0.004324      0.001555      0.002400
      2.07383      7.82720      9.91250        -0.001210      0.000275     -0.000354
      5.06881      6.59399      7.03964         0.000068     -0.003015      0.000232
      4.48633      3.20870     10.50376        -0.002102      0.000831      0.000029
      3.41538      5.89773     10.80447         0.003460      0.005149      0.002529
      0.74562      1.67392     12.07830         0.003208     -0.008157     -0.000361
      1.27073      5.14888      8.75756        -0.002628     -0.000391     -0.001793
      1.57243      4.81107      0.12924        -0.000634      0.000172      0.000354
      1.81225      3.88821     11.59452         0.003570      0.003219     -0.000598
      2.35290      2.39042      8.95944         0.000846      0.002830      0.005301
      4.13328      8.22100     11.29912        -0.001131     -0.000528      0.002171
      2.05335      7.24709     12.37829         0.002181     -0.002145     -0.002514
      1.46198      9.16916     15.07607        -0.001559     -0.001645     -0.003159
      1.07435      0.90550      7.50028        -0.002046     -0.002412     -0.001822
      0.31982      5.14373      7.54654         0.000272      0.003088      0.000955
      2.44153      1.53861      7.68895        -0.000736     -0.004171     -0.000667
      2.90358      6.83787      4.23285        -0.000312     -0.001572      0.000961
      4.94635      2.47163      3.36031         0.000548      0.000308     -0.000084
      2.37884      1.48490     14.95204        -0.001675     -0.000816     -0.000102
      4.90910      5.10557      0.13582         0.001139     -0.000420      0.001496
      0.47558      3.17166     11.82201        -0.004192      0.002869      0.000257
      2.89659      7.31283     11.07930         0.002700     -0.002487      0.002919
      2.59183      6.93783      7.76236        -0.002182      0.004902      0.001078
      5.00590      8.59714      5.86510         0.000675     -0.000377      0.000117
      2.72162      4.67258      2.12743        -0.000302     -0.000632     -0.000879
      4.69908      2.94032     15.09829         0.000353     -0.000364      0.000453
      2.71340      5.13317     13.37767         0.000348      0.000574     -0.000139
      4.87757      1.05537      9.64240         0.002461      0.000413     -0.001427
      2.10392      3.48657      5.06941        -0.000419      0.002089     -0.001430
      5.20080      7.81413      2.07654        -0.003905     -0.002921      0.005385
      5.27103      8.42555     13.00844         0.005969      0.002427      0.002663
      2.80520      4.21741      9.78039        -0.002871     -0.001012     -0.002120
 -----------------------------------------------------------------------------------
    total drift:                               -0.000337     -0.000811     -0.001429
```

The levels, in eV, are:

```
on the mesh  k = 0.5000 0.0000 0.0000  highest filled 3.2530  lowest empty 8.3209
on the mesh  k = 0.5000 0.5000 0.0000  highest filled 3.2082  lowest empty 8.3141
at an edge   k = 0.4000 0.0000 0.0000  highest filled 3.2479  lowest empty 8.3377
at an edge   k = 0.4000 0.3333 0.5000  highest filled 3.2035  lowest empty 8.3318
```

The gap is 8.3141 − 3.2530 = 5.0611 eV.

At a misfit of +2.0% the points were:

```
point 1
DAV:  11    -0.538367017072E+03    0.10942E-05   -0.10075E-05  2728   0.133E-02
   1 F= -.53836702E+03 E0= -.53836702E+03  d E =-.148626E-35
  in kB     -26.10657   -28.78676    -0.73041    -2.28980     0.18730     0.21539
  largest force 52.8 meV/Å
point 2
DAV:  16    -0.538376812757E+03    0.13908E-05   -0.20296E-06  2016   0.142E-02
   1 F= -.53837681E+03 E0= -.53837681E+03  d E =-.593830E-19
  in kB     -32.93879   -34.59739    -5.37781     0.12647     0.28726    -0.08280
  largest force 212.6 meV/Å
point 3
DAV:  13    -0.538383565709E+03   -0.12629E-05   -0.37253E-06  2128   0.135E-02
   1 F= -.53838357E+03 E0= -.53838357E+03  d E =-.499173E-50
  in kB     -30.23346   -32.38653    -3.64078    -1.40747     0.15661    -0.34310
  largest force 85.5 meV/Å
point 4
DAV:  12    -0.538385151215E+03   -0.13920E-05   -0.12061E-05  2808   0.186E-02
   1 F= -.53838515E+03 E0= -.53838515E+03  d E =-.104734E-48
  in kB     -29.78080   -31.68873    -3.17946    -0.88518    -0.00055    -0.04104
  largest force 22.5 meV/Å
point 5
DAV:  12    -0.538385442128E+03   -0.51484E-06   -0.12781E-06  1856   0.105E-02
   1 F= -.53838544E+03 E0= -.53838544E+03  d E =-.538952E-48
  in kB     -30.39569   -32.17287    -3.54172    -0.81042     0.02041    -0.05305
  largest force 23.5 meV/Å
point 6
DAV:   8    -0.538385477328E+03   -0.15270E-05   -0.61107E-06  2424   0.231E-02
   1 F= -.53838548E+03 E0= -.53838548E+03  d E =-.242466E-47
  in kB     -30.32727   -32.23416    -3.57091    -0.82215     0.04206    -0.03942
  largest force 10.0 meV/Å
point 7
DAV:  12    -0.538355579430E+03   -0.49706E-06   -0.23591E-05  3560   0.247E-02
   1 F= -.53835558E+03 E0= -.53835558E+03  d E =-.161816E-50
  in kB     -30.75467   -34.70641    -5.13488    -0.83280    -0.11444     0.15829
  largest force 209.9 meV/Å
point 8
DAV:  16    -0.538385035590E+03    0.10975E-05   -0.21122E-06  2072   0.135E-02
   1 F= -.53838504E+03 E0= -.53838504E+03  d E =-.230854E-45
  in kB     -29.99421   -32.07085    -3.39576    -0.99969     0.04787     0.00391
  largest force 39.7 meV/Å
point 9
DAV:  11    -0.538385398696E+03    0.11938E-05   -0.24909E-05  3720   0.185E-02
   1 F= -.53838540E+03 E0= -.53838540E+03  d E =-.625187E-45
  in kB     -30.25620   -32.20363    -3.50432    -0.85481     0.01855    -0.03007
  largest force 8.6 meV/Å
```

The last point's cell, positions and forces are:

```
  volume of cell :      647.85
      direct lattice vectors                 reciprocal lattice vectors
     5.019147481  0.000750658  0.016273447     0.199242333 -0.010860864 -0.001136873
     0.477032511  8.752960682 -0.017278878     0.000010051  0.114229988 -0.008369274
     0.143021087  1.080292135 14.744791248    -0.000219887  0.000145849  0.067812007

 POSITION                                       TOTAL-FORCE (eV/Angst)
 -----------------------------------------------------------------------------------
      2.99807      2.36006      6.21118        -0.000831      0.003271      0.002384
      0.95634      4.58085      6.16579        -0.000937      0.000676     -0.000542
      2.49230      7.80353      5.29944         0.000989     -0.000368      0.001216
      1.03553      3.77656      3.01106        -0.000039     -0.000777     -0.000487
      2.30488      2.97733     14.37380        -0.000146      0.000083      0.000215
      4.79639      6.23684      1.26368         0.000107     -0.000358      0.000083
      0.67138      2.04618      4.64358        -0.000223      0.000165      0.000691
      3.09428      5.55338      4.27179        -0.000447      0.000348      0.000044
      3.27187      0.17797      1.05832        -0.000240     -0.000485      0.000175
      4.12307      9.25780      7.67804         0.003188     -0.006453     -0.001487
      4.39028      7.70074      3.73601         0.000752     -0.001002     -0.000144
      0.28777      1.44295      2.24062        -0.000822     -0.000376      0.000726
      2.08165      7.25504      2.81560         0.000178      0.000528      0.000506
      3.67570      3.00488      3.39374        -0.000104      0.000433      0.000759
      4.06932      4.98115      7.81914        -0.007249      0.003053      0.000704
      4.20622      4.05093      0.33035        -0.000211     -0.000087     -0.000902
      4.81694      6.97283     13.49958         0.000046      0.000418     -0.000043
      3.45732      1.00158     13.38205         0.000849     -0.000576     -0.000374
      4.81786      3.86592     12.61046        -0.001101     -0.000623     -0.000510
      2.30117      8.10174      9.63411        -0.000005     -0.000332     -0.000624
      5.32868      6.90401      6.96946         0.001585      0.005338      0.001178
      4.71852      3.26777     10.14249        -0.000134      0.000225     -0.003517
      3.46121      6.06037     10.59874        -0.000166     -0.000156      0.000268
      0.74799      1.68751     11.68289        -0.000134     -0.001061     -0.000438
      1.49082      5.35758      8.47833         0.000995     -0.001935      0.000826
      1.56349      4.90457      0.04698         0.000215     -0.000522     -0.000386
      1.88425      3.90504     11.23539         0.000182      0.001353     -0.000024
      2.44782      2.47930      8.70841         0.000662      0.003325      0.007384
      4.41720      8.35050     10.95580         0.000444     -0.000361     -0.001232
      2.24530      7.59791     12.10477         0.000487      0.000614     -0.000428
      1.64594      9.50979     14.61184        -0.000268      0.000128     -0.000512
      1.24327      0.85376      7.31751        -0.007540     -0.003819     -0.001728
      0.44911      5.41959      7.34302         0.002709     -0.000449     -0.001894
      2.57364      1.59025      7.46555         0.002369      0.003046     -0.003489
      2.98897      7.07950      4.05698         0.000421     -0.000917     -0.000919
      5.14150      2.55744      3.31484        -0.000334     -0.000070      0.000045
      2.57290      1.47094     14.53394         0.000316     -0.000032      0.000264
      5.10945      5.27989      0.09075        -0.000100     -0.000180      0.000202
      0.52436      3.20513     11.42757        -0.000807     -0.000112      0.001524
      3.08964      7.54654     10.81268         0.001400     -0.000619      0.000943
      2.85231      7.21708      7.55697         0.002037      0.001123     -0.000275
      5.37049      8.86592      5.68572         0.000023     -0.000181     -0.000431
      2.80225      4.85233      1.99268        -0.000094     -0.000741     -0.000184
      4.99602      3.00152     14.71872         0.000267     -0.000230      0.000127
      2.94834      5.25873     12.92484        -0.000105     -0.000092      0.000204
      0.15294      0.97939      9.38073         0.003098     -0.001311      0.000154
      2.17495      3.63701      4.88690        -0.000808      0.000185     -0.001660
      5.38575      8.07667      1.98158         0.000135      0.000116      0.000402
      5.55573      8.72508     12.64760         0.001533     -0.000284      0.001605
      2.99356      4.31614      9.47916        -0.002144      0.000079     -0.000399
 -----------------------------------------------------------------------------------
    total drift:                               -0.000228      0.005454     -0.000968
```

The levels, in eV, are:

```
on the mesh  k = 0.0000 0.0000 0.0000  highest filled 2.7732  lowest empty 7.7211
on the mesh  k = 0.5000 0.5000 0.0000  highest filled 2.7584  lowest empty 7.6612
at an edge   k = 0.4000 0.0000 0.0000  highest filled 2.7594  lowest empty 7.6708
at an edge   k = 0.4000 0.3333 0.5000  highest filled 2.7512  lowest empty 7.6695
```

The gap is 7.6612 − 2.7732 = 4.8880 eV.

The stress that the unstrained cell keeps does work on any strain, which would favour one sign. So the strain energy is the energy less V₀ σ₀:ε, where ε is the whole strain of the relaxed cell. Together, the points are:

| misfit (%) | energy (meV/atom) | strain energy (meV/atom) | from the elastic tensor (meV/atom) | mean tension in the plane (GPa) | strain along the normal (%) | space group | gap (eV) |
| --- | --- | --- | --- | --- | --- | --- | --- |
| -2.0 | 4.57 | 4.58 | 4.49 | -2.941 | 1.53 | P1 | 5.061 |
| 0.0 | 0.00 | 0.00 | 0.00 | 0.000 | 0.00 | P1 | 5.003 |
| 2.0 | 4.42 | 4.41 | 4.49 | 2.769 | -1.40 | P1 | 4.888 |

The elastic tensor gives this plane a biaxial modulus M of 142.3 GPa, an energy of M e² per volume, and a strain along the normal of -0.74 e. The strain energies depart from that as the response stops being linear.

A strain can split a band edge or change which band it is, so the gap's slope is given for each side, from the unstrained point and the nearest other. For each 1% by which the misfit rises it is -29 meV when squeezed and -58 meV when stretched.

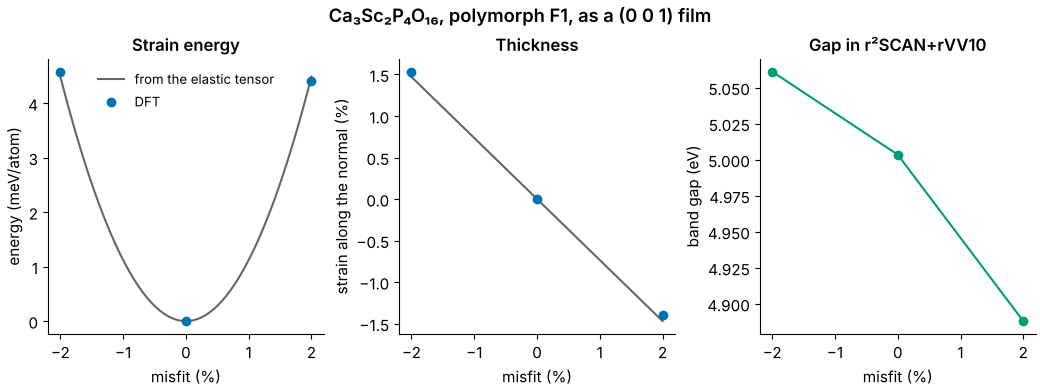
The strain energy of polymorph F1 when its (0 0 1) plane is stretched or squeezed equally in all directions (left), and its strain along the normal (middle) and its gap in DFT (right). The grey lines are what the elastic tensor predicts.

### How far to trust it

The error bars are those of the fits, and leave out the functional's error and the effect of temperature. These runs follow this polymorph alone, in its own cell and symmetry, so they would miss most transitions. These gaps are those of r²SCAN+rVV10, which are usually too small, so their changes mean more than their sizes.

## Ideal strength of Ca3Sc2P4O16, polymorph F1

The ideal strength is the highest stress that a perfect crystal bears before it gives way. A real one fails at its flaws far sooner, but the ideal strength sets the limit, and shows which bonds go first and whether shear or tension is the easier way to fail.

The values are for this polymorph's structure F1-1.

The settings and the unstrained structure are those of the elastic constants: VASP with plane waves up to 600 eV and r²SCAN+rVV10, in a cell of 50 atoms with a 4×2×1 k-mesh. There is no spin polarisation or spin–orbit coupling. A load is applied in steps, each to the last one's relaxed cell. One strain is imposed, and the other five and the atoms relax until those stresses match the unstrained cell's, to forces under 10 meV/Å, or 20 after eight points. A relaxation starts from a guess in the open learned potential PET-OMat, where that stays near the start. That guess could break a bond too soon, so where the stress falls by over 3% straight after its highest, the step is done again without it. A load ends once its stress has fallen by about 2% from its highest, or after twelve steps, or at a step that doesn't settle. So only the first peak is found, which may be a slip or a change of structure rather than a fracture. The first pull is across the most widely spaced planes. The shear slides the most widely spaced planes along their shortest repeat, in one sense only. The cell keeps whatever symmetry the load leaves it, so a weaker way of failing that breaks that symmetry, or needs a larger cell, would be missed. The numbers of k-points and of points in the Fourier grids stay as they were, so along a stretch the k-mesh gets finer and the grids coarser.

For each point the listings have VASP's last cycle, its energy in eV and its stress, and then the largest force. The stress is in kbar, in the order xx, yy, zz, xy, yz, zx, and is positive in compression. In the tables it is multiplied by −0.1 and resolved on the load. It is the true stress, and the strain is the engineering one. Normal stresses first have the finite basis's offset taken off, which is 0.362 GPa, with tension positive, times the unstrained volume over the cell's own. The unstrained cell keeps a stress of 0.003 0.000 -0.002 -0.003 0.004 -0.004 GPa, with tension positive and in the order xx, yy, zz, yz, xz, xy. Indices are the conventional cell's, and Cartesian directions refer to the frame that has x along a and y in the plane of a and b. The unstrained cell's last point was:

```
DAV:   5    -0.538606405539E+03   -0.54835E-07   -0.59474E-07  1584   0.661E-03
   1 F= -.53860641E+03 E0= -.53860641E+03  d E =-.416020E-29
  in kB      -3.64445    -3.61878    -3.60201     0.03890     0.03249    -0.04048
```

Gaps are followed on the k-mesh alone, whose points are in the calculated cell's reciprocal vectors, so the true one may be smaller.

The levels, in eV, are:

```
on the mesh  k = 0.5000 0.0000 0.0000  highest filled 2.9977  lowest empty 8.0048
on the mesh  k = 0.5000 0.5000 0.0000  highest filled 2.9735  lowest empty 8.0012
```

The gap is 8.0012 − 2.9977 = 5.0035 eV.

### The pull across (0 0 1)

In Cartesian axes the pull is along (0.00, 0.00, 1.00). Each step adds a strain of 4% to the last cell. Step 4, where the stress falls, started without a guess.

Step 1:

```
point 1
DAV:  10    -0.537654173882E+03    0.16451E-05   -0.28285E-06  2160   0.198E-02
   1 F= -.53765417E+03 E0= -.53765417E+03  d E =-.449617E-41
  in kB     -40.33444   -38.49886  -119.17481     6.36058    -2.48189    -0.82661
  largest force 1685.7 meV/Å
point 2
DAV:  16    -0.538242335065E+03    0.16317E-05   -0.48762E-06  2224   0.159E-02
   1 F= -.53824234E+03 E0= -.53824234E+03  d E =-.795978E-44
  in kB      -4.51191    -5.53634   -45.71139    -0.86072     0.43338     0.72215
  largest force 248.5 meV/Å
point 3
DAV:  12    -0.538258567354E+03   -0.19154E-07   -0.96831E-06  2864   0.178E-02
   1 F= -.53825857E+03 E0= -.53825857E+03  d E =-.790410E-47
  in kB      -4.13177    -4.24464   -48.45122    -0.02023    -0.00924    -0.29379
  largest force 55.3 meV/Å
point 4
DAV:  12    -0.538259375288E+03    0.20114E-06   -0.14307E-06  1984   0.104E-02
   1 F= -.53825938E+03 E0= -.53825938E+03  d E =-.654456E-13
  in kB      -3.52079    -3.49957   -47.54819     0.09794    -0.04577    -0.14288
  largest force 20.6 meV/Å
point 5
DAV:  12    -0.538259627566E+03    0.73493E-06   -0.40854E-06  2256   0.111E-02
   1 F= -.53825963E+03 E0= -.53825963E+03  d E =-.895280E-11
  in kB      -3.59693    -3.52702   -46.89975     0.05632    -0.01333    -0.04483
  largest force 29.1 meV/Å
point 6
DAV:   8    -0.538259733913E+03   -0.10957E-05   -0.22472E-05  3544   0.355E-02
   1 F= -.53825973E+03 E0= -.53825973E+03  d E =-.164090E-43
  in kB      -3.53482    -3.48908   -46.83653     0.05159     0.03993    -0.00768
  largest force 22.1 meV/Å
point 7
DAV:  16    -0.538257901766E+03    0.22706E-05   -0.14686E-06  1848   0.995E-03
   1 F= -.53825790E+03 E0= -.53825790E+03  d E =-.902957E-40
  in kB      -3.53889    -3.51409   -47.03659    -0.00853     0.07342    -0.00187
  largest force 111.0 meV/Å
point 8
DAV:  12    -0.538259585715E+03    0.34725E-06   -0.22450E-06  2072   0.110E-02
   1 F= -.53825959E+03 E0= -.53825959E+03  d E =-.295108E-42
  in kB      -3.55102    -3.55256   -47.04412     0.04023     0.01566    -0.00490
  largest force 23.1 meV/Å
point 9
DAV:   7    -0.538259664216E+03   -0.96534E-06   -0.10959E-05  3040   0.144E-02
   1 F= -.53825966E+03 E0= -.53825966E+03  d E =-.127708E-42
  in kB      -3.59114    -3.56368   -47.04294     0.02819     0.01083    -0.04554
  largest force 6.7 meV/Å
```

The last point's cell, positions and forces are:

```
  volume of cell :      642.05
      direct lattice vectors                 reciprocal lattice vectors
     4.875431088 -0.006635030  0.002998509     0.205095549 -0.010913786 -0.000543699
     0.450540629  8.466333913  0.007586441     0.000165830  0.118113467 -0.008272839
     0.099200808  1.089324534 15.554556639    -0.000039618 -0.000055504  0.064293982

 POSITION                                       TOTAL-FORCE (eV/Angst)
 -----------------------------------------------------------------------------------
      2.92495      2.28611      6.58109         0.000820     -0.000611      0.000980
      0.91063      4.33978      6.59524         0.000774     -0.001665     -0.000355
      2.40550      7.57646      5.58236         0.000357     -0.000728     -0.000028
      0.91768      3.76624      3.26556        -0.000333     -0.002534     -0.000242
      2.23043      2.96967     15.09796        -0.000682      0.000988      0.000431
      4.62876      6.06852      1.32824        -0.000035     -0.000101      0.000056
      0.67045      1.91428      4.78590        -0.000330      0.000781     -0.002210
      3.00266      5.35025      4.52076        -0.000088     -0.000377      0.000890
      3.18849      0.19298      1.02012        -0.001591      0.000440     -0.002012
      3.99381      8.96523      8.15834         0.002333     -0.003944      0.000902
      4.26118      7.51231      3.96125        -0.000086     -0.000172     -0.000112
      0.30441      1.46100      2.32221        -0.000460      0.002078      0.000281
      1.98976      7.03907      3.05436         0.000486     -0.000202      0.000685
      3.47883      2.81177      3.60784         0.001654      0.000700     -0.000958
      3.88580      4.74290      8.25913        -0.002780     -0.000092     -0.000156
      4.08793      3.89036      0.40910        -0.000161     -0.000425      0.000377
      4.63014      6.77985     14.33611         0.001070     -0.001440      0.002663
      3.37111      1.00822     14.12718         0.000436      0.000702     -0.000525
      4.66254      3.78129     13.30472         0.000254     -0.000298     -0.000372
      2.21427      7.86960     10.17483        -0.000108     -0.000164      0.000676
      5.10436      6.65119      7.29458        -0.000014      0.003724     -0.000370
      4.49370      3.15340     10.81018         0.000551     -0.000302      0.000043
      3.45590      5.88296     11.10023        -0.000962      0.004196      0.000187
      0.78346      1.65414     12.34478        -0.000416     -0.001567      0.000254
      1.39522      5.21910      8.91864         0.000198      0.000144      0.000552
      1.56923      4.80024      0.12238         0.000416     -0.000497     -0.000095
      1.79015      3.90163     11.83119         0.000844     -0.001260      0.001109
      2.29996      2.44506      9.11547        -0.001912      0.001949      0.002568
      4.25814      8.18879     11.59852        -0.001937     -0.001573     -0.000326
      2.12817      7.28402     12.65692         0.001720     -0.000230     -0.003262
      1.54997      9.20833     15.35993        -0.001832     -0.000701     -0.000480
      1.16172      0.81246      7.69424        -0.004632     -0.004380     -0.002097
      0.38308      5.19647      7.75415         0.002015     -0.000936     -0.000423
      2.47594      1.56978      7.86596         0.001709      0.005015     -0.001574
      2.87557      6.87503      4.31560        -0.000471      0.000944      0.000101
      4.96706      2.46933      3.46974        -0.000174     -0.000756      0.001845
      2.47930      1.45586     15.27582         0.002147     -0.001195      0.001797
      4.96261      5.12809      0.14455        -0.000456      0.002279     -0.002845
      0.47437      3.14942     12.09623        -0.000312      0.002597     -0.000501
      2.99059      7.32191     11.36588        -0.000064      0.000762      0.002529
      2.69356      7.01535      7.97153         0.000147     -0.000136     -0.000530
      5.11122      8.61528      6.02821         0.000092     -0.000011     -0.000645
      2.72139      4.67532      2.15361         0.000102     -0.000314     -0.000060
      4.83169      2.92964     15.47853        -0.000003      0.000266      0.000681
      2.78375      5.11953     13.68417         0.000199     -0.000010      0.000510
      0.13976      1.00302      9.89972         0.001502      0.000732     -0.000340
      2.08214      3.51280      5.17606        -0.000344     -0.000128      0.001075
      5.17563      7.84737      2.16387         0.000863     -0.000031     -0.000742
      0.50627      8.45921     13.32396        -0.000658     -0.000913     -0.000107
      2.85698      4.21937     10.02229         0.000152     -0.000601      0.000177
 -----------------------------------------------------------------------------------
    total drift:                               -0.000686     -0.002038     -0.001471
```

The levels, in eV, are:

```
on the mesh  k = 0.0000 0.5000 0.0000  highest filled 2.9049  lowest empty 7.8815
on the mesh  k = 0.5000 0.5000 0.0000  highest filled 2.8397  lowest empty 7.8339
```

The gap is 7.8339 − 2.9049 = 4.9290 eV.

Step 2:

```
point 1
DAV:  10    -0.536657633147E+03    0.22570E-05   -0.31506E-06  2160   0.200E-02
   1 F= -.53665763E+03 E0= -.53665763E+03  d E =-.525394E-21
  in kB     -39.69891   -37.21941  -154.83323     5.86154    -2.47564    -0.48182
  largest force 1637.7 meV/Å
point 2
DAV:  14    -0.537243183691E+03    0.79012E-06   -0.55517E-06  2456   0.228E-02
   1 F= -.53724318E+03 E0= -.53724318E+03  d E =-.907004E-19
  in kB      -4.20393    -5.62183   -84.29966    -0.48979     0.32849    -0.26055
  largest force 226.4 meV/Å
point 3
DAV:  16    -0.537278982439E+03    0.20459E-05   -0.34469E-06  2208   0.183E-02
   1 F= -.53727898E+03 E0= -.53727898E+03  d E =-.752992E-13
  in kB      -3.69749    -4.50088   -84.10710     0.22068    -0.28421    -0.67314
  largest force 171.8 meV/Å
point 4
DAV:  13    -0.537280923129E+03    0.10274E-05   -0.81376E-06  2752   0.186E-02
   1 F= -.53728092E+03 E0= -.53728092E+03  d E =-.233670E-19
  in kB      -3.93400    -3.46319   -84.34730     0.40087    -0.36886    -0.07311
  largest force 199.6 meV/Å
point 5
DAV:  13    -0.537291522938E+03    0.11352E-05   -0.13158E-05  3144   0.170E-02
   1 F= -.53729152E+03 E0= -.53729152E+03  d E =-.210292E-12
  in kB      -3.45186    -3.29319   -81.35929     0.14528    -0.05680     0.46008
  largest force 118.3 meV/Å
point 6
DAV:  12    -0.537292690978E+03    0.37348E-06   -0.19699E-05  3600   0.220E-02
   1 F= -.53729269E+03 E0= -.53729269E+03  d E =-.805640E-12
  in kB      -3.72534    -3.85191   -81.29059    -0.03596    -0.03784     0.01876
  largest force 56.6 meV/Å
point 7
DAV:  11    -0.537293251517E+03    0.15540E-05   -0.20319E-05  3544   0.181E-02
   1 F= -.53729325E+03 E0= -.53729325E+03  d E =-.113597E-51
  in kB      -3.63632    -3.66884   -81.24813     0.02380     0.04338     0.14499
  largest force 20.5 meV/Å
point 8
DAV:   8    -0.537293347812E+03    0.10288E-05   -0.80315E-06  2648   0.243E-02
   1 F= -.53729335E+03 E0= -.53729335E+03  d E =-.778325E-50
  in kB      -3.60115    -3.51912   -81.29190     0.02215     0.00558     0.14796
  largest force 11.1 meV/Å
point 9
DAV:  15    -0.537242975122E+03    0.24727E-05   -0.26116E-06  2096   0.150E-02
   1 F= -.53724298E+03 E0= -.53724298E+03  d E =-.488537E-12
  in kB      -4.91550    -1.78384   -82.27252    -0.48455    -0.97294     0.03487
  largest force 552.5 meV/Å
point 10
DAV:  16    -0.537293235607E+03    0.24716E-05   -0.35162E-06  2040   0.204E-02
   1 F= -.53729324E+03 E0= -.53729324E+03  d E =-.169047E-43
  in kB      -3.36303    -3.20803   -81.24753     0.06650    -0.00610     0.08311
  largest force 28.9 meV/Å
point 11
DAV:  11    -0.537293404270E+03    0.74075E-06   -0.58984E-06  2216   0.135E-02
   1 F= -.53729340E+03 E0= -.53729340E+03  d E =-.866205E-43
  in kB      -3.45188    -3.34113   -81.13712     0.04135    -0.02424     0.10232
  largest force 16.8 meV/Å
```

The last point's cell, positions and forces are:

```
  volume of cell :      653.98
      direct lattice vectors                 reciprocal lattice vectors
     4.843400013 -0.010108795 -0.013347728     0.206444247 -0.010916689  0.000181620
     0.441355981  8.346633692  0.012139124     0.000227911  0.119808415 -0.008035552
     0.043138108  1.084917809 16.177123146     0.000170166 -0.000098910  0.061821868

 POSITION                                       TOTAL-FORCE (eV/Angst)
 -----------------------------------------------------------------------------------
      2.83191      2.26908      6.85888        -0.000439      0.000368     -0.001239
      0.88845      4.29671      6.87564         0.002080     -0.001847     -0.002309
      2.25755      7.43129      5.79261        -0.003110     -0.000991      0.000590
      0.83776      3.71557      3.42964        -0.000862      0.000619     -0.000935
      2.22387      2.95505     15.64701         0.001038      0.001737     -0.001154
      4.59693      5.97273      1.38992         0.002510      0.001183     -0.000522
      0.60781      1.86542      4.96616        -0.001562     -0.000132     -0.001952
      2.89621      5.25243      4.66436        -0.000554     -0.002784     -0.001093
      3.20830      0.15258      0.91776        -0.000646     -0.000467     -0.000993
      3.52396      0.57347      8.50325        -0.002374      0.000214     -0.001755
      4.11958      7.43506      4.16682        -0.000348      0.000549      0.000828
      0.23070      1.41855      2.47779        -0.001392     -0.002516     -0.000018
      1.87256      6.96948      3.22674        -0.001500      0.000568      0.000432
      3.37698      2.72915      3.78518        -0.000538     -0.001268     -0.001442
      3.90295      4.52942      8.64083        -0.008951     -0.003910      0.004446
      4.06580      3.81737      0.41444        -0.001092     -0.003296     -0.001260
      4.57774      6.72884     14.98064        -0.000610     -0.001768      0.001145
      3.44166      1.07919     14.62956        -0.005939      0.002159      0.006195
      4.63612      3.76932     13.80441         0.000835      0.001960      0.000358
      2.20345      7.84895     10.61840        -0.003254      0.004720     -0.006140
      4.92827      6.53827      7.61176        -0.001976      0.007242     -0.000964
      4.38335      3.09576     11.30596         0.002267     -0.000397      0.002399
      3.45315      5.83733     11.38109         0.005021     -0.014868     -0.006119
      0.80223      1.65575     12.83575         0.001532      0.001702      0.000815
      1.41085      5.19372      9.20546         0.002641      0.001248      0.000727
      1.57496      4.73010      0.18251         0.001151      0.000228     -0.000201
      1.72820      3.92135     12.25540        -0.000436      0.000700      0.001823
      2.14881      2.45625      9.41302         0.000093     -0.005087     -0.006820
      4.23772      8.09085     12.07999         0.002007      0.005044      0.001142
      2.12247      7.11946     13.08118        -0.006830      0.000188      0.011936
      1.58069      9.04527     15.74159        -0.000251     -0.002552      0.003056
      1.14704      0.73970      7.98852        -0.001082      0.004421      0.001260
      0.35396      5.09630      8.07890         0.006275     -0.003401     -0.000421
      2.41018      1.58102      8.17425        -0.001790      0.004752      0.005472
      2.73462      6.77795      4.50601        -0.001630      0.002390      0.002411
      4.86897      2.41022      3.62652         0.000420     -0.001224      0.000235
      2.49036      1.43128     15.76170         0.012572      0.001273      0.000351
      4.93588      5.06577      0.17305        -0.000340      0.004352      0.003184
      0.44268      3.13765     12.58378         0.000064      0.000098     -0.000095
      2.97827      7.23694     11.78343         0.002995      0.005671     -0.004480
      2.66042      6.95811      8.35636        -0.000963     -0.004452     -0.000009
      5.01885      8.49299      6.30731         0.001373     -0.000884     -0.000440
      2.67935      4.54625      2.25123        -0.000176      0.000769      0.000592
      4.81525      2.87620     16.03119        -0.000267     -0.000140      0.000192
      2.70711      5.03468     14.28636         0.000570     -0.000970      0.002441
      0.11797      1.02435     10.31494        -0.001273      0.001896      0.000749
      1.99428      3.45987      5.39789        -0.000449     -0.001803      0.000564
      4.97528      7.72865      2.35791         0.001440     -0.001090     -0.006982
      0.53851      8.33801     13.83541         0.001042     -0.001936     -0.005000
      2.80214      4.16534     10.41326         0.002709      0.001730     -0.000999
 -----------------------------------------------------------------------------------
    total drift:                                0.002099      0.001637     -0.005770
```

The levels, in eV, are:

```
on the mesh  k = 0.0000 0.0000 0.0000  highest filled 2.8505  lowest empty 7.7157
on the mesh  k = 0.5000 0.5000 0.0000  highest filled 2.7022  lowest empty 7.6271
```

The gap is 7.6271 − 2.8505 = 4.7766 eV.

Step 3:

```
point 1
DAV:  10    -0.535161769888E+03    0.23146E-05   -0.30337E-06  2160   0.200E-02
   1 F= -.53516177E+03 E0= -.53516177E+03  d E =-.228145E-15
  in kB     -38.93165   -35.81080  -181.88511     5.15738    -2.39605     0.53288
  largest force 1655.7 meV/Å
point 2
DAV:  12    -0.535763516491E+03   -0.52496E-08   -0.20194E-05  3408   0.338E-02
   1 F= -.53576352E+03 E0= -.53576352E+03  d E =-.138626E-16
  in kB      -4.28949    -5.22718  -112.43780    -0.45401     0.42340    -0.31428
  largest force 236.0 meV/Å
point 3
DAV:  12    -0.535817424952E+03   -0.92793E-06   -0.22502E-05  3792   0.229E-02
   1 F= -.53581742E+03 E0= -.53581742E+03  d E =-.972390E-24
  in kB      -5.25745    -5.97909  -108.93882     0.11173    -0.28915    -0.57202
  largest force 320.2 meV/Å
point 4
DAV:  18    -0.535837760683E+03    0.17129E-05   -0.12671E-05  3040   0.251E-02
   1 F= -.53583776E+03 E0= -.53583776E+03  d E =-.158368E-48
  in kB      -3.01451    -4.19116  -104.02800     0.80687     0.58826    -0.17014
  largest force 393.8 meV/Å
point 5
DAV:  13    -0.535867331988E+03    0.17037E-05   -0.87421E-06  2960   0.242E-02
   1 F= -.53586733E+03 E0= -.53586733E+03  d E =-.135413E-11
  in kB      -5.44992    -7.66283   -99.43126     0.66238     1.05309    -0.04621
  largest force 571.5 meV/Å
point 6
DAV:  15    -0.535872158848E+03    0.99135E-06   -0.36967E-06  2128   0.169E-02
   1 F= -.53587216E+03 E0= -.53587216E+03  d E =-.193112E-20
  in kB      -5.49415    -2.96524   -94.00983    -0.23047    -0.14702     0.09998
  largest force 430.0 meV/Å
point 7
DAV:  17    -0.535889900159E+03   -0.82162E-06   -0.16907E-06  1992   0.122E-02
   1 F= -.53588990E+03 E0= -.53588990E+03  d E =-.217903E-12
  in kB      -6.05670    -4.49055   -90.54363    -0.34833    -0.61357    -0.13971
  largest force 326.1 meV/Å
point 8
DAV:  12    -0.535883449936E+03   -0.93738E-06   -0.63430E-06  2424   0.206E-02
   1 F= -.53588345E+03 E0= -.53588345E+03  d E =-.693413E-16
  in kB      -0.34210    -2.22659   -97.57805    -0.10148     0.43587    -0.65434
  largest force 273.5 meV/Å
point 9
DAV:  13    -0.535906081916E+03    0.21909E-05   -0.18029E-05  3208   0.257E-02
   1 F= -.53590608E+03 E0= -.53590608E+03  d E =-.156580E-15
  in kB      -3.98783    -4.67171   -95.95768     0.46870    -0.17120    -0.13816
  largest force 260.6 meV/Å
point 10
DAV:  14    -0.535898017434E+03    0.85874E-06   -0.32779E-06  2048   0.168E-02
   1 F= -.53589802E+03 E0= -.53589802E+03  d E =-.175456E-11
  in kB      -5.27688    -3.09358   -92.24552    -0.56234    -0.05107    -0.25478
  largest force 454.8 meV/Å
point 11
DAV:  12    -0.535911031836E+03    0.10672E-05   -0.22191E-05  3464   0.210E-02
   1 F= -.53591103E+03 E0= -.53591103E+03  d E =-.208754E-14
  in kB      -3.34363    -3.39354   -94.47284    -0.04653    -0.23736     0.02492
  largest force 50.9 meV/Å
point 12
DAV:  12    -0.535912243519E+03   -0.34113E-07   -0.85061E-07  2008   0.791E-03
   1 F= -.53591224E+03 E0= -.53591224E+03  d E =-.672956E-14
  in kB      -3.80413    -3.73136   -93.72792    -0.12475    -0.04386    -0.40794
  largest force 50.0 meV/Å
point 13
DAV:  11    -0.535912557793E+03    0.15044E-05   -0.20387E-05  3240   0.189E-02
   1 F= -.53591256E+03 E0= -.53591256E+03  d E =-.318781E-13
  in kB      -3.56093    -3.37539   -93.79692     0.07753    -0.33665    -0.25318
  largest force 45.0 meV/Å
point 14
DAV:   9    -0.535912707254E+03    0.88769E-06   -0.18091E-05  3248   0.218E-02
   1 F= -.53591271E+03 E0= -.53591271E+03  d E =-.683304E-14
  in kB      -3.52733    -3.42772   -93.76334     0.00297    -0.16382    -0.10873
  largest force 29.4 meV/Å
point 15
DAV:   8    -0.535912960899E+03    0.20723E-05   -0.41385E-06  2176   0.214E-02
   1 F= -.53591296E+03 E0= -.53591296E+03  d E =-.543388E-14
  in kB      -3.49430    -3.47864   -93.76978     0.03840    -0.26839    -0.26000
  largest force 10.5 meV/Å
```

The last point's cell, positions and forces are:

```
  volume of cell :      669.55
      direct lattice vectors                 reciprocal lattice vectors
     4.832178237 -0.031454397  0.009860609     0.206881647 -0.010131977 -0.000779676
     0.403530672  8.234461999  0.066323617     0.000807994  0.121469551 -0.008480367
     0.120940679  1.174258171 16.831149862    -0.000124387 -0.000472718  0.059447521

 POSITION                                       TOTAL-FORCE (eV/Angst)
 -----------------------------------------------------------------------------------
      2.76485      2.29858      7.18113         0.000206      0.000824     -0.000537
      0.87693      4.30322      7.18698        -0.002057      0.000052     -0.000616
      1.99189      7.38314      5.76930         0.004316     -0.004368     -0.001704
      0.72406      3.67243      3.61593         0.000881      0.001099     -0.000115
      2.34157      2.99188     16.18007         0.000461      0.000389      0.001395
      4.50055      5.84746      1.46436         0.000830      0.001041      0.001073
      0.49471      1.89748      5.24530         0.001131     -0.000148      0.001523
      2.76227      5.16715      4.81527        -0.000553     -0.000422      0.000147
      3.28949      0.16111      0.83057         0.000930      0.001634      0.000411
      3.69972      0.83844      8.96330         0.000543      0.001017     -0.000354
      3.99229      7.30883      4.29684         0.002882      0.001680     -0.002588
      0.15501      1.35279      2.74771         0.000605      0.000602     -0.000820
      1.80898      6.79128      3.22344         0.000611     -0.000475     -0.001042
      3.25875      2.64779      4.02997        -0.000467     -0.000140     -0.000424
      4.11180      4.27825      9.20340         0.004944      0.006188     -0.003301
      4.01135      3.69717      0.43087        -0.002974     -0.001968      0.001786
      4.67530      6.71616     15.69670        -0.000273      0.000508     -0.003466
      3.61864      1.14956     15.19343        -0.001753     -0.000426      0.000822
      4.72355      3.89265     14.37357         0.002252     -0.001741     -0.005871
      2.35460      8.13385     11.32558        -0.001842      0.003824     -0.004025
      4.73581      6.41372      8.05261         0.005818     -0.008606      0.001415
      4.32039      3.11320     11.92142        -0.000861     -0.000774      0.000964
      3.41189      5.96311     11.56217         0.000530      0.001540      0.004140
      0.87966      1.77940     13.42115        -0.000064      0.003313     -0.002739
      1.54814      5.24318      9.47904        -0.002440      0.000058     -0.003223
      1.53422      4.61629      0.29175         0.000533      0.000089      0.001068
      1.72108      4.01810     12.65413        -0.004262     -0.002619     -0.002964
      1.99920      2.51705      9.72092        -0.000461      0.001667      0.000194
      4.42958      7.92841     12.70847        -0.001650     -0.002711     -0.000537
      2.27305      7.01045     13.63837         0.000795     -0.000372     -0.003187
      1.72570      8.94915     16.32023        -0.002129      0.000316     -0.001073
      1.76057      8.79802      8.40882        -0.000403     -0.002674     -0.000318
      0.40062      5.03799      8.44706        -0.005317      0.000708      0.002994
      2.44959      1.62981      8.52856         0.000715     -0.000881      0.001202
      2.58551      6.68326      4.58343         0.000121      0.001313     -0.000202
      4.75764      2.34946      3.89093        -0.000780      0.000881      0.000369
      2.64896      1.47484     16.32343        -0.001521     -0.002181     -0.001881
      4.88746      4.95569      0.26003         0.000720     -0.000618      0.000671
      0.47696      3.24063     13.11350        -0.000741      0.000072      0.001660
      3.08877      7.25744     12.34129         0.003906     -0.005056      0.003192
      2.91278      6.99838      9.28413        -0.003209      0.002723      0.004131
      5.05252      8.33798      6.73066        -0.004209      0.001255      0.002752
      2.60100      4.41847      2.41299         0.000800      0.000550     -0.000774
      4.94674      2.91318     16.57500         0.000687     -0.001557      0.001510
      2.78789      5.08178     15.05216         0.003182      0.003171      0.002962
      0.20208      1.20702     10.80949         0.000958      0.001478     -0.000217
      1.90681      3.43725      5.65432        -0.001183     -0.001207     -0.000855
      4.86216      7.58753      2.52451        -0.003735     -0.001780      0.002464
      0.67773      8.29590     14.45302         0.002334      0.002204      0.003946
      2.81157      4.13023     10.81784         0.001193      0.000527      0.000041
 -----------------------------------------------------------------------------------
    total drift:                               -0.003698      0.000837     -0.031005
```

The levels, in eV, are:

```
on the mesh  k = 0.0000 0.5000 0.0000  highest filled 2.7316  lowest empty 7.5995
on the mesh  k = 0.0000 0.0000 0.0000  highest filled 2.7268  lowest empty 7.5880
```

The gap is 7.5880 − 2.7316 = 4.8564 eV.

Step 4:

```
point 1
DAV:  11    -0.533544363659E+03    0.17661E-05   -0.56047E-06  2392   0.175E-02
   1 F= -.53354436E+03 E0= -.53354436E+03  d E =-.109063E-19
  in kB     -37.77083   -36.06409  -190.73454     4.64267    -2.96012     3.02187
  largest force 1620.5 meV/Å
point 2
DAV:  14    -0.534200504391E+03   -0.10731E-05   -0.85104E-06  2784   0.158E-02
   1 F= -.53420050E+03 E0= -.53420050E+03  d E =-.587485E-24
  in kB      -4.58832    -6.59102  -121.54488     0.41258     1.29695     0.55137
  largest force 256.3 meV/Å
point 3
DAV:  14    -0.534302260270E+03   -0.13962E-06   -0.27628E-06  2144   0.188E-02
   1 F= -.53430226E+03 E0= -.53430226E+03  d E =-.276057E-31
  in kB      -3.99067    -5.40810  -115.14274     1.15993     0.96306     0.07498
  largest force 172.9 meV/Å
point 4
DAV:  16    -0.534381673911E+03   -0.81928E-06   -0.14976E-06  2088   0.848E-03
   1 F= -.53438167E+03 E0= -.53438167E+03  d E =-.739003E-40
  in kB      -3.73218    -4.57369  -107.66034     0.46015     0.03533    -0.32824
  largest force 245.9 meV/Å
point 5
DAV:  12    -0.534433750702E+03    0.17561E-05   -0.22443E-05  3720   0.414E-02
   1 F= -.53443375E+03 E0= -.53443375E+03  d E =-.383245E-33
  in kB      -4.98910    -5.24158   -97.36319     0.64318    -0.64844     0.34906
  largest force 219.0 meV/Å
point 6
DAV:  14    -0.534434345820E+03   -0.91170E-06   -0.37996E-06  2184   0.213E-02
   1 F= -.53443435E+03 E0= -.53443435E+03  d E =-.799003E-29
  in kB      -5.92466    -7.73209   -89.66478    -0.18666    -0.04725     0.17358
  largest force 298.8 meV/Å
point 7
DAV:  12    -0.534453135433E+03   -0.12828E-05   -0.71525E-06  2608   0.212E-02
   1 F= -.53445314E+03 E0= -.53445314E+03  d E =-.134584E-40
  in kB      -1.25731    -1.76814   -92.91348    -0.28484     0.02260    -0.11925
  largest force 170.6 meV/Å
point 8
DAV:  13    -0.534470847528E+03   -0.22741E-05   -0.66109E-06  2600   0.256E-02
   1 F= -.53447085E+03 E0= -.53447085E+03  d E =-.140776E-36
  in kB      -2.77274    -3.34334   -91.64058    -0.21609     0.03226    -0.11917
  largest force 172.4 meV/Å
point 9
DAV:  15    -0.534488090808E+03    0.39663E-06   -0.28463E-06  2096   0.169E-02
   1 F= -.53448809E+03 E0= -.53448809E+03  d E =-.153612E-28
  in kB      -3.26941    -4.49931   -90.13392    -0.16411    -0.31469    -0.02867
  largest force 335.3 meV/Å
point 10
DAV:  15    -0.534493951798E+03   -0.22107E-05   -0.20135E-05  3552   0.216E-02
   1 F= -.53449395E+03 E0= -.53449395E+03  d E =-.200863E-15
  in kB      -5.98625    -6.17886   -85.18025    -0.07686    -0.92465    -0.68020
  largest force 330.2 meV/Å
point 11
DAV:  12    -0.534499201787E+03    0.67988E-06   -0.20944E-05  3944   0.251E-02
   1 F= -.53449920E+03 E0= -.53449920E+03  d E =-.995370E-19
  in kB      -5.38675    -4.65217   -86.03256     0.78070    -0.54928    -1.41850
  largest force 210.9 meV/Å
point 12
DAV:  14    -0.534503670677E+03    0.19688E-05   -0.14754E-06  2160   0.101E-02
   1 F= -.53450367E+03 E0= -.53450367E+03  d E =-.118125E-30
  in kB      -0.38646    -1.90504   -85.25651    -0.80061     0.56613    -0.71288
  largest force 286.4 meV/Å
point 13
DAV:  12    -0.534514840883E+03   -0.14567E-05   -0.12263E-05  3168   0.175E-02
   1 F= -.53451484E+03 E0= -.53451484E+03  d E =-.480281E-18
  in kB      -3.41074    -3.47262   -85.72932     0.21421    -0.72061    -0.22735
  largest force 125.5 meV/Å
point 14
DAV:  14    -0.534505669355E+03    0.11228E-06   -0.53952E-06  2552   0.188E-02
   1 F= -.53450567E+03 E0= -.53450567E+03  d E =-.119595E-14
  in kB      -4.53704    -5.43723   -85.51368    -0.16603    -0.26706    -0.69941
  largest force 538.1 meV/Å
point 15
DAV:  14    -0.534517407365E+03    0.16994E-05   -0.49426E-06  2416   0.163E-02
   1 F= -.53451741E+03 E0= -.53451741E+03  d E =-.440960E-17
  in kB      -3.30938    -3.15502   -85.22460     0.08067    -0.12274    -1.06763
  largest force 106.8 meV/Å
point 16
DAV:  12    -0.534517425460E+03    0.45866E-06   -0.59488E-06  2656   0.126E-02
   1 F= -.53451743E+03 E0= -.53451743E+03  d E =-.127639E-19
  in kB      -3.72167    -3.85945   -85.60954    -0.26712     0.16492    -0.98961
  largest force 204.7 meV/Å
point 17
DAV:  12    -0.534519076875E+03    0.18284E-06   -0.32892E-06  2224   0.126E-02
   1 F= -.53451908E+03 E0= -.53451908E+03  d E =-.120733E-16
  in kB      -3.27053    -3.32630   -85.29079     0.03348    -0.27924    -0.68979
  largest force 30.7 meV/Å
point 18
DAV:  12    -0.534519422940E+03    0.42945E-06   -0.26866E-06  1944   0.138E-02
   1 F= -.53451942E+03 E0= -.53451942E+03  d E =-.103358E-16
  in kB      -3.42134    -3.39364   -85.49401    -0.06167    -0.20330    -0.82137
  largest force 31.2 meV/Å
```

The last point's cell, positions and forces are:

```
  volume of cell :      693.10
      direct lattice vectors                 reciprocal lattice vectors
     4.879058561  0.032660009  0.100755919     0.205137889 -0.012984230 -0.004522902
     0.517177757  8.127289568  0.125176023    -0.000641657  0.123219693 -0.008869703
     0.466093752  1.263115490 17.513735022    -0.001175565 -0.000805991  0.057187458

 POSITION                                       TOTAL-FORCE (eV/Angst)
 -----------------------------------------------------------------------------------
      3.14575      2.24638      7.65360         0.000303      0.001731      0.002344
      1.27032      4.26114      7.75180        -0.007843      0.008140      0.016798
      1.67349      7.38346      5.69961         0.006768     -0.009861     -0.017718
      0.57982      3.56291      3.33315        -0.010771     -0.025225      0.014853
      2.71033      3.15104     16.74194        -0.003891      0.002953      0.000141
      4.46133      5.83420      1.48759        -0.010213      0.006902      0.011734
      0.71773      2.21514      5.48460         0.009106      0.008770     -0.000304
      2.55642      5.10701      5.05128        -0.004303      0.018656     -0.011382
      3.27430      0.31103      0.82262        -0.000727     -0.003753      0.000781
      4.13028      0.99585      9.56225        -0.005426      0.002702     -0.002489
      3.73250      7.16074      4.26778        -0.001705     -0.004613      0.001428
      5.01041      1.14342      3.31419        -0.003720      0.014472      0.011395
      1.59254      6.48829      3.26159         0.008247      0.007636      0.022335
      3.38787      2.64942      4.51239         0.010609     -0.001033     -0.012785
      4.50695      4.51713      9.81183         0.021161      0.002401     -0.012204
      4.22750      3.63739      0.40972         0.005541      0.003122      0.001738
      5.34120      6.74735     16.45020        -0.005958      0.003447     -0.001351
      4.01405      1.25255     15.88393         0.000241     -0.003187     -0.007817
      4.93117      4.07968     14.85423        -0.000695     -0.001337      0.000171
      2.95293      8.19693     12.01421        -0.001603      0.003396     -0.001274
      5.19782      6.52754      8.52693         0.000559     -0.016905      0.009736
      4.43895      3.04672     12.51647         0.008803      0.006140      0.003974
      3.80436      5.93850     12.23001        -0.001214     -0.012354     -0.008347
      1.11700      1.89688     13.98202        -0.000060     -0.003966     -0.002018
      1.92474      5.37640      9.97374        -0.002554      0.001505      0.003633
      1.66891      4.63990      0.49421         0.010338     -0.003109      0.006197
      1.76197      4.05405     12.88381        -0.003291      0.000210      0.005759
      2.29432      2.59898     10.15940         0.001814     -0.003120     -0.000859
      5.00093      7.82018     13.39596         0.006349      0.001349      0.004649
      2.79455      7.05731     14.32816        -0.000403      0.000191      0.000670
      2.21458      8.99805     16.95631         0.006006     -0.000157     -0.000706
      2.33172      8.65591      8.99441         0.002393      0.002171      0.000625
      0.79806      5.11504      8.92899        -0.003867     -0.005524     -0.014343
      2.83937      1.66942      9.05616        -0.000529     -0.003267      0.001191
      2.34598      6.58736      4.62887        -0.013500     -0.006187     -0.000494
      4.88202      2.40581      4.18244         0.007053     -0.002294     -0.006093
      3.01301      1.64028     16.97887        -0.000593      0.000973      0.004520
      5.06169      4.93911      0.39898         0.000442     -0.008076     -0.006850
      0.60970      3.29639     13.53917        -0.009361      0.001800     -0.005416
      3.61366      7.24719     13.02171        -0.004655      0.002685      0.001373
      3.52312      6.95371      9.98734        -0.011277      0.006713      0.002560
      0.73731      8.51831      7.30268         0.002296     -0.002088      0.004721
      2.68259      4.29714      2.61764        -0.000778     -0.000161     -0.003974
      5.34313      3.00448     16.92195         0.004503      0.005920      0.002920
      3.29473      5.36334     15.99162         0.000621     -0.001028     -0.009992
      0.57027      1.20642     11.36370         0.000747      0.001001     -0.003192
      2.23310      3.42070      6.12726        -0.014865      0.004304     -0.001655
      4.81181      7.53652      2.68451         0.009331     -0.000620     -0.002578
      1.14178      8.26193     15.07297        -0.000961     -0.003162     -0.000969
      3.09599      4.17140     11.34621         0.001533      0.001735     -0.001437
 -----------------------------------------------------------------------------------
    total drift:                               -0.002545     -0.004583      0.099169
```

The levels, in eV, are:

```
on the mesh  k = 0.0000 0.0000 0.0000  highest filled 2.5131  lowest empty 7.2151
```

The gap is 7.2151 − 2.5131 = 4.7020 eV.

The table follows the longest of each kind of bond that the unstrained crystal has, which are the contacts within 1.2 times an atom's nearest distance and under 1 Å longer than the sum of the covalent radii, or else under 1.1 times that sum, counting only a cation's distances to anions. Together, the steps are:

| strain (%) | stress (GPa) | energy (meV/atom) | volume (Å³/atom) | space group | gap on the mesh (eV) | longest Ca–O (Å) | longest P–O (Å) | longest Sc–O (Å) |
| --- | --- | --- | --- | --- | --- | --- | --- | --- |
| 0.00 | -0.002 | 0.00 | 12.630 | P1 | 5.003 | 2.772 | 1.569 | 2.423 |
| 4.00 | 4.348 | 6.93 | 12.841 | P1 | 4.929 | 2.777 | 1.566 | 2.635 |
| 8.16 | 7.764 | 26.26 | 13.080 | P1 | 4.777 | 3.105 | 1.570 | 3.147 |
| 12.49 | 9.036 | 53.87 | 13.391 | P1 | 4.856 | 3.654 | 1.570 | 3.414 |
| 16.99 | 8.220 | 81.74 | 13.862 | P1 | 4.702 | 4.689 | 1.582 | 3.636 |

In the relaxed steps the other five stresses stay within 0.080 GPa of the unstrained cell's. The first step's rise in stress over its strain is 108.8 GPa, where the elastic tensor, calculated separately, gives 115.1 for a very small one. The work of a step is the mean of stress times volume at its two ends, times its logarithmic strain, summed over the components. Up to step 3 that comes to 53.4 meV per atom, against a rise in energy of 53.9.

The highest stress is 9.04 GPa, at step 3, so the peak lies at a strain between 8.2 and 17.0%. If the curve bends downwards, no step rises by more than the one before it, so the peak is at most 2 × 7.764 − 4.348 = 11.18 GPa. The strength is then 9.04 to 11.18 GPa. At step 4 the bond that has stretched most in proportion, which need not be the longest, is Ca–O, from 2.38 Å at rest to 4.69. By the last relaxed step a new bond has formed, Ca–O, from 3.33 Å at rest to 2.48, so the structure is rearranging and not only stretching. A contact that was no bond at rest counts as a new one once it comes from beyond 1.25 to within 1.15 times its atom's nearest distance at rest, or from beyond 1.5 to within 1.2, if it is then under 1 Å longer than the sum of the covalent radii.

### The shear on (0 0 −1) along [1 0 0]

In Cartesian axes the plane's normal is (0.00, 0.00, -1.00), and the side that it faces slides along (1.00, 0.00, 0.00). Each step adds a strain of 5.3% to the last cell.

Step 1:

```
point 1
DAV:  10    -0.537876969119E+03    0.20731E-05   -0.29591E-06  2160   0.189E-02
   1 F= -.53787697E+03 E0= -.53787697E+03  d E =-.101009E-29
  in kB      -4.77581    -6.55699     4.33607    -1.83858   -10.21211    69.56696
  largest force 2166.4 meV/Å
point 2
DAV:  16    -0.538296216186E+03    0.59506E-06   -0.15369E-06  2016   0.124E-02
   1 F= -.53829622E+03 E0= -.53829622E+03  d E =-.711513E-11
  in kB      -2.57656    -4.12523    -1.12150    -0.45410     0.35655    26.43692
  largest force 253.6 meV/Å
point 3
DAV:  14    -0.538288620920E+03   -0.22801E-05   -0.20950E-05  3888   0.197E-02
   1 F= -.53828862E+03 E0= -.53828862E+03  d E =-.668024E-27
  in kB      -3.35356    -3.02154    -5.03818    -0.58177     0.49701    25.92598
  largest force 205.9 meV/Å
point 4
DAV:  15    -0.538314373069E+03    0.11238E-05   -0.12622E-05  2952   0.181E-02
   1 F= -.53831437E+03 E0= -.53831437E+03  d E =-.779863E-22
  in kB      -3.42469    -3.03690    -3.56893     0.42082     0.42626    27.78073
  largest force 126.1 meV/Å
point 5
DAV:  14    -0.538317056344E+03    0.44082E-06   -0.54044E-06  2232   0.141E-02
   1 F= -.53831706E+03 E0= -.53831706E+03  d E =-.107561E-15
  in kB      -4.02082    -3.85940    -4.31897     0.10356    -0.02611    26.92749
  largest force 49.4 meV/Å
point 6
DAV:  12    -0.538318541566E+03    0.51361E-06   -0.45151E-06  2448   0.104E-02
   1 F= -.53831854E+03 E0= -.53831854E+03  d E =-.215575E-13
  in kB      -3.73157    -3.72946    -3.54436     0.06530     0.08323    26.75378
  largest force 33.6 meV/Å
point 7
DAV:  11    -0.538318617361E+03   -0.28554E-06   -0.24739E-05  3272   0.178E-02
   1 F= -.53831862E+03 E0= -.53831862E+03  d E =-.319747E-13
  in kB      -3.70994    -3.70680    -3.61139     0.09683     0.04805    26.88403
  largest force 17.0 meV/Å
point 8
DAV:   9    -0.538318639372E+03   -0.10526E-05   -0.24978E-05  3352   0.294E-02
   1 F= -.53831864E+03 E0= -.53831864E+03  d E =-.447825E-13
  in kB      -3.73966    -3.66734    -3.74574     0.09105    -0.01791    26.89471
  largest force 11.9 meV/Å
point 9
DAV:   7    -0.538318683257E+03    0.10083E-05   -0.88477E-06  2560   0.191E-02
   1 F= -.53831868E+03 E0= -.53831868E+03  d E =-.459372E-13
  in kB      -3.62851    -3.53365    -3.60911     0.08204     0.01767    26.90867
  largest force 22.3 meV/Å
point 10
DAV:   8    -0.538318717215E+03    0.19267E-06   -0.18506E-05  3208   0.325E-02
   1 F= -.53831872E+03 E0= -.53831872E+03  d E =-.356267E-13
  in kB      -3.73272    -3.67565    -3.65472     0.09795     0.01844    26.84056
  largest force 8.7 meV/Å
```

The last point's cell, positions and forces are:

```
  volume of cell :      628.40
      direct lattice vectors                 reciprocal lattice vectors
     4.901506382 -0.003091301  0.001050432     0.204009785 -0.010949054  0.010366187
     0.459181345  8.571521019  0.016646358     0.000075457  0.116678307 -0.008723144
    -0.700042426  1.118805091 14.958765771    -0.000014410 -0.000129073  0.066859414

 POSITION                                       TOTAL-FORCE (eV/Angst)
 -----------------------------------------------------------------------------------
      2.63943      2.28172      6.37396        -0.000310     -0.002081      0.001012
      0.49591      4.37067      6.28845         0.000640     -0.000409      0.000303
      2.21819      7.73133      5.36940        -0.001820      0.001054      0.001165
      0.78549      3.78468      3.12482         0.000084      0.000206      0.000232
      1.46130      3.01576     14.54678        -0.000517     -0.000766      0.000917
      4.61391      6.11778      1.30153        -0.000365      0.000082     -0.000606
      0.47693      1.95221      4.67547        -0.000540      0.000754      0.000960
      2.82668      5.42221      4.47031         0.000540     -0.001655      0.000623
      3.14761      0.15240      1.04192        -0.002501      0.001625     -0.001237
      3.51671      8.97546      7.88272        -0.001947      0.003933     -0.000923
      4.15568      7.52766      3.85271         0.001294      0.000121     -0.001798
      0.19849      1.45492      2.23940         0.000767     -0.001182     -0.000524
      1.92242      7.04953      2.88303        -0.000433      0.000641      0.000405
      3.35530      2.85847      3.44966        -0.001859     -0.000305     -0.001011
      3.41686      4.89637      7.84103         0.000627     -0.000221     -0.000417
      4.10266      3.94434      0.35123         0.000120      0.001164     -0.000338
      3.87932      6.90479     13.73566        -0.000168     -0.001157     -0.000196
      2.62477      1.07359     13.56209        -0.004271      0.003621      0.003349
      4.11428      3.93428     12.76981         0.001767     -0.000521     -0.000833
      1.55404      7.94931      9.73573         0.000344     -0.000021      0.000348
      4.79853      6.73376      6.92883         0.000162     -0.001019      0.000612
      4.09129      3.30414     10.29188        -0.000007     -0.000555     -0.000214
      2.82408      6.00692     10.72321        -0.000313      0.000465     -0.000101
      0.10162      1.71395     11.89601        -0.000153      0.003739     -0.000896
      0.89825      5.23813      8.60282         0.000849     -0.000478      0.000723
      1.56380      4.85550      0.11726        -0.000109      0.000900      0.000099
      1.32801      3.86679     11.43074         0.000221     -0.002014      0.000688
      1.96768      2.42590      8.85874         0.004640     -0.005028     -0.005346
      3.59423      8.33963     11.12986        -0.001079     -0.000390      0.000483
      1.44720      7.43884     12.20844         0.000703     -0.000103     -0.001708
      0.76433      9.35973     14.75450        -0.001631      0.000032     -0.000730
      0.69678      0.93258      7.39928         0.005048      0.004890      0.001322
     -0.06106      5.27375      7.39710        -0.000904      0.000211     -0.000559
      2.06670      1.55564      7.60397        -0.003396      0.000136      0.003426
      2.74291      6.93701      4.18493        -0.001366      0.000431      0.001331
      4.84365      2.49876      3.34394         0.000736     -0.000845     -0.000769
      1.69500      1.50056     14.68794         0.003633     -0.002822     -0.001956
      4.98519      5.18688      0.12889        -0.000718      0.001201      0.000604
     -0.05767      3.23112     11.63173         0.002695      0.000874      0.001124
      2.33635      7.45168     10.93901        -0.002007      0.000982      0.000098
      2.23966      7.06776      7.65210        -0.001190     -0.002314      0.000269
      4.71009      8.79204      5.80364         0.002872     -0.001756     -0.001497
      2.69736      4.71977      2.09344         0.000132     -0.001332      0.000407
      4.06435      2.98763     14.87175         0.001165      0.000231     -0.000146
      2.11112      5.24205     13.15344        -0.000418     -0.000736     -0.000267
     -0.41882      1.06724      9.53581        -0.002410      0.000326      0.000437
      1.86351      3.58525      5.02994         0.000213      0.001045     -0.000727
      5.13841      7.91633      2.10601         0.000489     -0.000403      0.000901
      4.69979      8.60275     12.85077         0.000394     -0.000385      0.000436
      2.38997      4.29053      9.63528         0.000298     -0.000168      0.000521
 -----------------------------------------------------------------------------------
    total drift:                               -0.001125      0.003751     -0.003854
```

The levels, in eV, are:

```
on the mesh  k = 0.0000 0.0000 0.0000  highest filled 3.0873  lowest empty 8.1264
on the mesh  k = 0.5000 0.5000 0.0000  highest filled 3.0334  lowest empty 8.0711
```

The gap is 8.0711 − 3.0873 = 4.9838 eV.

Step 2:

```
point 1
DAV:  11    -0.537029930489E+03    0.79137E-06   -0.10542E-05  2536   0.157E-02
   1 F= -.53702993E+03 E0= -.53702993E+03  d E =-.114108E-46
  in kB      -3.43944    -5.33496     8.07710    -0.87481   -10.11603    96.36974
  largest force 2128.6 meV/Å
point 2
DAV:  14    -0.537510467291E+03    0.18894E-05   -0.32568E-06  2192   0.193E-02
   1 F= -.53751047E+03 E0= -.53751047E+03  d E =-.291254E-13
  in kB      -1.81764    -3.61889     0.66458    -0.93430     0.41376    51.07393
  largest force 239.4 meV/Å
point 3
DAV:  16    -0.537535624004E+03    0.21439E-06   -0.32941E-06  2232   0.113E-02
   1 F= -.53753562E+03 E0= -.53753562E+03  d E =-.576040E-44
  in kB      -4.25638    -4.53066    -3.62077     0.29899     0.55976    46.49915
  largest force 113.6 meV/Å
point 4
DAV:  14    -0.537540053828E+03    0.18407E-05   -0.13116E-05  3152   0.207E-02
   1 F= -.53754005E+03 E0= -.53754005E+03  d E =-.579946E-44
  in kB      -3.95313    -3.33482    -4.07002     0.16867    -0.34486    45.06955
  largest force 78.9 meV/Å
point 5
DAV:  12    -0.537542687363E+03    0.17427E-05   -0.18121E-05  3336   0.211E-02
   1 F= -.53754269E+03 E0= -.53754269E+03  d E =-.298344E-12
  in kB      -3.49043    -3.79858    -3.64738     0.21384     0.06677    45.35831
  largest force 56.5 meV/Å
point 6
DAV:  12    -0.537542463131E+03    0.12621E-06   -0.62394E-06  2552   0.152E-02
   1 F= -.53754246E+03 E0= -.53754246E+03  d E =-.307273E-12
  in kB      -3.21802    -3.44321    -3.20322    -0.10846     0.13485    45.46350
  largest force 87.5 meV/Å
point 7
DAV:  13    -0.537544477305E+03    0.22649E-06   -0.16324E-05  3376   0.160E-02
   1 F= -.53754448E+03 E0= -.53754448E+03  d E =-.149751E-11
  in kB      -3.63876    -3.59147    -3.52312     0.08077    -0.04686    44.92509
  largest force 33.0 meV/Å
point 8
DAV:  12    -0.537544723297E+03    0.48459E-06   -0.46769E-06  2136   0.152E-02
   1 F= -.53754472E+03 E0= -.53754472E+03  d E =-.308764E-12
  in kB      -3.56497    -3.55199    -3.81622    -0.01749    -0.07472    44.89903
  largest force 47.6 meV/Å
point 9
DAV:  12    -0.537545367630E+03    0.42005E-06   -0.22506E-06  2040   0.129E-02
   1 F= -.53754537E+03 E0= -.53754537E+03  d E =-.305398E-11
  in kB      -3.61443    -3.67048    -3.70383     0.07815    -0.01719    44.50733
  largest force 10.4 meV/Å
```

The last point's cell, positions and forces are:

```
  volume of cell :      630.55
      direct lattice vectors                 reciprocal lattice vectors
     4.913356597 -0.016785400  0.001036048     0.203486452 -0.010518166  0.021184082
     0.435421135  8.534773772  0.055129510     0.000402350  0.117206593 -0.009195587
    -1.504618299  1.185248548 15.041297875    -0.000015491 -0.000428862  0.066515869

 POSITION                                       TOTAL-FORCE (eV/Angst)
 -----------------------------------------------------------------------------------
      2.22274      2.34315      6.49008        -0.001768     -0.000271      0.002297
      0.01594      4.40190      6.33982        -0.002317      0.002425      0.003085
      1.96934      7.69934      5.41389         0.004501      0.002397      0.000052
      0.57185      3.76593      3.18515         0.001146      0.001922      0.002059
      0.78784      3.08280     14.59633        -0.000087     -0.001567      0.000545
      4.59298      6.05216      1.36003        -0.000298     -0.000937     -0.006285
      0.20122      1.94525      4.74367        -0.002171      0.001797      0.001510
      2.56550      5.36202      4.56838         0.001203     -0.001690     -0.000064
      3.21959      0.09995      0.96924        -0.003014      0.001451     -0.006313
      3.02178      8.98972      8.01755        -0.002497      0.004882      0.002947
      3.97426      7.43206      3.98846        -0.002528      0.000478      0.000851
      0.13827      1.40632      2.29639         0.003428     -0.002990     -0.002194
      1.79952      6.99714      2.92069         0.001150     -0.003493      0.000879
      3.16465      2.73985      3.38390        -0.003684     -0.002258     -0.005820
      2.92082      4.94891      7.87300         0.002967     -0.000091      0.000251
      4.12399      3.89703      0.35078         0.000971      0.000624      0.000167
      3.13848      6.96152     13.86420         0.001721     -0.004162      0.000308
      2.00761      1.19610     13.57597        -0.004667      0.000499      0.007857
      3.54108      3.98042     12.83968        -0.006749      0.002620      0.004958
      0.94615      7.93906      9.78673        -0.002062      0.001790      0.006819
      4.36711      6.76108      6.96347        -0.000851     -0.000021     -0.000073
      3.54044      3.36460     10.34795        -0.006435      0.002316      0.001649
      2.23227      6.03564     10.81608         0.001789     -0.001119      0.000759
     -0.50656      1.76145     11.93564        -0.000545     -0.000823      0.000520
      0.38640      5.26090      8.65557        -0.003818      0.001043     -0.001862
      1.57087      4.82033      0.18550        -0.001562      0.001776      0.001014
      0.75284      3.89698     11.50444         0.004101      0.000812     -0.003364
      1.41430      2.46236      8.93248        -0.001384     -0.005499     -0.004948
      2.94368      8.38131     11.21207         0.001001     -0.000991     -0.000618
      0.77901      7.45046     12.25918        -0.001023      0.001492      0.000418
      0.08263      9.38349     14.71937         0.004328      0.001993      0.006190
      0.24439      0.95279      7.41373         0.003487      0.003007     -0.003589
      4.35469      5.30236      7.44288         0.000961     -0.002513     -0.000470
      1.59019      1.59845      7.68472        -0.000261     -0.002729     -0.003821
      2.53327      6.87657      4.27056        -0.004053      0.001018     -0.001054
      4.66275      2.43661      3.36256         0.010022      0.001172      0.002399
      1.02155      1.56233     14.67291         0.000706     -0.000658     -0.000309
      5.00427      5.15020      0.17657        -0.002334      0.005277      0.000476
     -0.64599      3.28387     11.70320         0.001932     -0.003517     -0.000892
      1.70719      7.46930     11.01552         0.005168     -0.002773     -0.002709
      1.73132      7.10349      7.71998         0.001800      0.000033     -0.002480
      4.18048      8.87477      5.89171        -0.003618      0.001960      0.004538
      2.66255      4.63940      2.15557        -0.002595     -0.002663      0.001991
      3.40452      3.02082     14.96204         0.001343      0.001445     -0.000525
      1.38870      5.26592     13.27504         0.003106     -0.001994     -0.002214
     -0.91279      1.14027      9.60536         0.000236      0.000322      0.000141
      1.45122      3.65722      5.15798        -0.002335     -0.000025      0.000188
      4.97668      7.83431      2.27208         0.007548     -0.000669     -0.001770
     -0.87590      8.62778     12.93805        -0.001385     -0.002313     -0.004446
      1.84340      4.33292      9.72572        -0.000575      0.001219      0.000954
 -----------------------------------------------------------------------------------
    total drift:                               -0.000584     -0.001852      0.000697
```

The levels, in eV, are:

```
on the mesh  k = 0.0000 0.0000 0.0000  highest filled 3.1398  lowest empty 8.1816
on the mesh  k = 0.0000 0.5000 0.0000  highest filled 3.0747  lowest empty 8.1293
```

The gap is 8.1293 − 3.1398 = 4.9895 eV.

Step 3:

```
point 1
DAV:  11    -0.535891160837E+03    0.12592E-05   -0.51588E-06  2256   0.154E-02
   1 F= -.53589116E+03 E0= -.53589116E+03  d E =-.356978E-17
  in kB      -1.39333    -4.49699    10.17748     0.13946   -10.15631   113.03438
  largest force 2115.8 meV/Å
point 2
DAV:  12    -0.536449844324E+03    0.22629E-05   -0.67825E-06  2488   0.224E-02
   1 F= -.53644984E+03 E0= -.53644984E+03  d E =-.795492E-12
  in kB      -1.05212    -3.72768     0.83006    -1.57773     1.05461    63.06253
  largest force 241.5 meV/Å
point 3
DAV:  15    -0.536520913007E+03    0.15318E-05   -0.25114E-06  2104   0.128E-02
   1 F= -.53652091E+03 E0= -.53652091E+03  d E =-.185457E-32
  in kB      -5.02437    -5.21943    -5.31905    -0.65973     0.25693    56.00492
  largest force 397.3 meV/Å
point 4
DAV:  15    -0.536551508776E+03    0.11637E-05   -0.75371E-06  2656   0.146E-02
   1 F= -.53655151E+03 E0= -.53655151E+03  d E =-.975351E-18
  in kB      -5.90395    -4.99814    -7.91671     0.98706    -0.79530    50.09104
  largest force 281.1 meV/Å
point 5
DAV:  13    -0.536561420622E+03    0.27370E-06   -0.25294E-06  2040   0.209E-02
   1 F= -.53656142E+03 E0= -.53656142E+03  d E =-.666853E-18
  in kB      -4.72491    -4.09298    -5.32119     0.68508    -0.12947    51.62784
  largest force 296.2 meV/Å
point 6
DAV:  13    -0.536554393077E+03    0.41739E-06   -0.11750E-05  2952   0.290E-02
   1 F= -.53655439E+03 E0= -.53655439E+03  d E =-.240833E-18
  in kB      -1.83997    -2.50241    -0.53100     0.04789     0.90890    55.20122
  largest force 306.5 meV/Å
point 7
DAV:  13    -0.536567686175E+03    0.11996E-05   -0.34147E-06  2288   0.144E-02
   1 F= -.53656769E+03 E0= -.53656769E+03  d E =-.282545E-14
  in kB      -3.58416    -3.54003    -3.32896     0.27695    -0.19546    52.96080
  largest force 39.6 meV/Å
point 8
DAV:  12    -0.536570022705E+03    0.11522E-05   -0.53365E-06  2296   0.163E-02
   1 F= -.53657002E+03 E0= -.53657002E+03  d E =-.219613E-13
  in kB      -3.81136    -3.61809    -3.38638     0.32102    -0.13888    53.07934
  largest force 76.3 meV/Å
point 9
DAV:  13    -0.536572239440E+03    0.52129E-06   -0.32754E-06  2072   0.139E-02
   1 F= -.53657224E+03 E0= -.53657224E+03  d E =-.583575E-13
  in kB      -3.69691    -3.56149    -3.59560     0.10755    -0.22658    52.96032
  largest force 68.0 meV/Å
point 10
DAV:  13    -0.536573087044E+03    0.24343E-05   -0.36190E-06  2128   0.220E-02
   1 F= -.53657309E+03 E0= -.53657309E+03  d E =-.744863E-13
  in kB      -4.08921    -3.99266    -3.81645     0.24317     0.18633    52.70337
  largest force 60.9 meV/Å
point 11
DAV:  11    -0.536573888284E+03   -0.30324E-06   -0.23834E-05  4000   0.185E-02
   1 F= -.53657389E+03 E0= -.53657389E+03  d E =-.100453E-12
  in kB      -3.77369    -3.58596    -3.62176     0.25169    -0.16682    52.75958
  largest force 34.4 meV/Å
point 12
DAV:  12    -0.536573655100E+03   -0.91874E-07   -0.25165E-06  2024   0.114E-02
   1 F= -.53657366E+03 E0= -.53657366E+03  d E =-.112487E-11
  in kB      -3.43473    -3.42970    -3.40117     0.23306    -0.12645    52.53577
  largest force 38.8 meV/Å
point 13
DAV:  12    -0.536574028772E+03   -0.11660E-06   -0.24298E-06  2000   0.967E-03
   1 F= -.53657403E+03 E0= -.53657403E+03  d E =-.227539E-12
  in kB      -3.52817    -3.56164    -3.49261     0.12888    -0.12161    52.66078
  largest force 22.9 meV/Å
point 14
DAV:  11    -0.536574057555E+03    0.18849E-05   -0.14564E-05  3096   0.183E-02
   1 F= -.53657406E+03 E0= -.53657406E+03  d E =-.758181E-12
  in kB      -3.64685    -3.60558    -3.55685     0.21767    -0.06986    52.71497
  largest force 18.7 meV/Å
```

The last point's cell, positions and forces are:

```
  volume of cell :      635.22
      direct lattice vectors                 reciprocal lattice vectors
     4.951648216 -0.045086665  0.000927960     0.201859473 -0.009609036  0.031961560
     0.386533367  8.493142634  0.112181337     0.001074692  0.117824091 -0.009914408
    -2.331620343  1.293094844 15.114564158    -0.000020370 -0.000873909  0.066232975

 POSITION                                       TOTAL-FORCE (eV/Angst)
 -----------------------------------------------------------------------------------
      1.71805      2.50156      6.58252         0.002351      0.001063     -0.002390
     -0.58814      4.50389      6.47334         0.004158     -0.003389     -0.006327
      1.65336      7.65758      5.41053         0.002131      0.000894      0.000956
      0.44565      3.70179      3.22561         0.003471      0.002426      0.001165
      0.12555      3.15863     14.59659         0.001093     -0.002403     -0.000296
      4.57431      5.97079      1.39942        -0.000013      0.000640      0.002229
     -0.20330      2.00486      4.80528         0.002348     -0.001546      0.000744
      2.25217      5.28012      4.69831         0.002856     -0.001261     -0.000960
      3.42389      0.11762      0.91858        -0.001246     -0.006858      0.012637
      2.48629      9.09580      8.13936         0.000103     -0.002037     -0.000878
      3.77027      7.29899      4.13638        -0.003615     -0.000656      0.001658
      0.29732      1.25644      2.43521         0.001525     -0.007805     -0.004720
      1.67366      6.87947      2.94292        -0.003612     -0.000356      0.004026
      3.13844      2.50821      2.97989        -0.002572     -0.002921      0.000696
      2.34857      5.07267      7.97944         0.001105      0.000497      0.001171
      4.19754      3.81187      0.35331        -0.000567      0.000651      0.000666
      2.42140      7.01208     13.98016        -0.000008      0.000677     -0.000165
      1.44371      1.30773     13.61765        -0.001925      0.000396     -0.002133
      2.92371      4.00230     12.92596        -0.001238      0.001942      0.001321
      0.35753      7.97114      9.85955        -0.000588     -0.002285     -0.001450
      3.86100      6.84629      7.07521        -0.001489      0.000583      0.000075
      2.90614      3.39375     10.42766         0.000850     -0.001065     -0.001081
      1.62008      6.07785     10.94616         0.001140     -0.001969     -0.000070
     -1.11632      1.83074     11.98482        -0.002064      0.002831     -0.000614
     -0.21524      5.35283      8.77869         0.004880     -0.000424      0.000906
      1.58947      4.77723      0.27510        -0.000896     -0.000278     -0.000288
      0.08505      3.98401     11.56475        -0.000903     -0.001036      0.000100
      0.75680      2.55499      8.96899        -0.003404      0.002655      0.003164
      2.31221      8.42589     11.31940         0.000424      0.001397      0.000383
      0.11185      7.50043     12.32825        -0.000053     -0.000276      0.000401
     -0.54896      9.39117     14.76651        -0.001998     -0.000577     -0.001370
     -0.22455      0.98440      7.38483        -0.002967     -0.004976     -0.000930
      3.79568      5.39717      7.57240        -0.007257      0.002122      0.000682
      1.06379      1.70648      7.73814         0.000239      0.002606      0.002933
      2.30224      6.78535      4.34835         0.003333      0.002107     -0.003156
     -0.35106      2.35300      3.30341        -0.003893     -0.000728     -0.004687
      0.40730      1.64965     14.67494         0.006656      0.002680      0.004692
      5.05914      5.08082      0.22865         0.001658     -0.000015      0.000149
     -1.30469      3.35010     11.78052         0.000810     -0.002981     -0.001215
      1.08182      7.51029     11.11693         0.001725      0.001928      0.001265
      1.17358      7.20157      7.78794        -0.000780      0.002071      0.000721
      3.23270      0.48366      5.84547        -0.001880     -0.000512      0.000441
      2.66096      4.54913      2.21683        -0.000782      0.003259     -0.001540
     -2.14256      3.10897     15.08969         0.002294      0.000368     -0.001195
      0.67264      5.29880     13.38883         0.001544      0.000279     -0.000969
     -1.42169      1.22449      9.67294         0.002163      0.000445      0.000747
      0.85205      3.81315      5.32364        -0.014158      0.004891      0.011178
      4.85529      7.70863      2.43783         0.004482      0.006254     -0.016575
     -1.55354      8.66530     13.05342         0.002914     -0.000368     -0.000138
      1.22993      4.40363      9.84053         0.001656      0.001061     -0.001959
 -----------------------------------------------------------------------------------
    total drift:                               -0.001671     -0.001072      0.001861
```

The levels, in eV, are:

```
on the mesh  k = 0.0000 0.0000 0.0000  highest filled 3.1507  lowest empty 8.1166
on the mesh  k = 0.5000 0.5000 0.0000  highest filled 3.0677  lowest empty 8.0787
```

The gap is 8.0787 − 3.1507 = 4.9280 eV.

Step 4:

```
point 1
DAV:  11    -0.534743255825E+03   -0.58480E-06   -0.12355E-05  2880   0.138E-02
   1 F= -.53474326E+03 E0= -.53474326E+03  d E =-.631876E-15
  in kB       0.08774    -5.12795    10.24301     1.62599    -9.72747   120.31270
  largest force 2139.7 meV/Å
point 2
DAV:  15    -0.535304320493E+03   -0.12027E-05   -0.22548E-05  3968   0.177E-02
   1 F= -.53530432E+03 E0= -.53530432E+03  d E =-.140846E-40
  in kB      -3.66116    -3.65472    -0.93721    -0.17357    -0.36591    67.20908
  largest force 320.3 meV/Å
point 3
DAV:  14    -0.535312503765E+03   -0.35452E-06   -0.16342E-05  3264   0.248E-02
   1 F= -.53531250E+03 E0= -.53531250E+03  d E =-.125521E-23
  in kB      -5.96332    -5.94448    -6.05268     1.44821     0.51719    63.16322
  largest force 268.4 meV/Å
point 4
DAV:  15    -0.535338006327E+03   -0.70486E-07   -0.15074E-05  3288   0.191E-02
   1 F= -.53533801E+03 E0= -.53533801E+03  d E =-.296318E-21
  in kB      -3.68415    -4.08115    -4.24823     0.86010     0.08466    62.45364
  largest force 146.8 meV/Å
point 5
DAV:  14    -0.535345771319E+03    0.96783E-06   -0.87452E-06  2504   0.197E-02
   1 F= -.53534577E+03 E0= -.53534577E+03  d E =-.845075E-27
  in kB      -4.57436    -3.71692    -3.81586     0.12125    -0.18446    61.77229
  largest force 365.5 meV/Å
point 6
DAV:  13    -0.535351039825E+03    0.84659E-07   -0.16042E-05  3160   0.200E-02
   1 F= -.53535104E+03 E0= -.53535104E+03  d E =-.341616E-26
  in kB      -3.30371    -3.61874    -2.83461    -0.32944     0.80114    61.15072
  largest force 135.2 meV/Å
point 7
DAV:  14    -0.535354569182E+03    0.78970E-06   -0.21701E-05  3752   0.204E-02
   1 F= -.53535457E+03 E0= -.53535457E+03  d E =-.591041E-26
  in kB      -5.61623    -4.46093    -5.36934     1.10310     0.33468    59.46077
  largest force 333.3 meV/Å
point 8
DAV:  13    -0.535353065443E+03    0.40286E-06   -0.52858E-06  2400   0.127E-02
   1 F= -.53535307E+03 E0= -.53535307E+03  d E =-.350217E-28
  in kB      -3.28424    -3.11768    -3.04607     0.13373    -0.77429    59.87746
  largest force 146.7 meV/Å
point 9
DAV:  13    -0.535360228598E+03    0.19729E-05   -0.44616E-06  2312   0.222E-02
   1 F= -.53536023E+03 E0= -.53536023E+03  d E =-.117231E-20
  in kB      -4.15469    -3.52233    -3.80400     0.15041     0.14380    59.81489
  largest force 49.2 meV/Å
point 10
DAV:  12    -0.535362954808E+03    0.55568E-06   -0.24251E-06  2032   0.117E-02
   1 F= -.53536295E+03 E0= -.53536295E+03  d E =-.410911E-19
  in kB      -3.61720    -3.55924    -3.42507    -0.04404    -0.05678    59.39052
  largest force 35.7 meV/Å
point 11
DAV:  12    -0.535366053925E+03   -0.19299E-06   -0.42096E-06  2128   0.158E-02
   1 F= -.53536605E+03 E0= -.53536605E+03  d E =-.748466E-20
  in kB      -3.58360    -3.36968    -3.31880     0.00297    -0.02383    59.20993
  largest force 42.2 meV/Å
point 12
DAV:  11    -0.535370184106E+03   -0.92919E-06   -0.14736E-05  3072   0.204E-02
   1 F= -.53537018E+03 E0= -.53537018E+03  d E =-.695388E-21
  in kB      -3.48678    -3.53274    -3.44551     0.04312     0.11148    58.89375
  largest force 47.2 meV/Å
point 13
DAV:  13    -0.535375006766E+03    0.73210E-06   -0.29509E-06  2016   0.175E-02
   1 F= -.53537501E+03 E0= -.53537501E+03  d E =-.460005E-23
  in kB      -3.65696    -4.12155    -4.00790     0.22283     0.30944    58.30967
  largest force 86.4 meV/Å
point 14
DAV:  12    -0.535378372880E+03    0.12519E-05   -0.72393E-06  2640   0.178E-02
   1 F= -.53537837E+03 E0= -.53537837E+03  d E =-.168038E-24
  in kB      -3.60951    -4.46493    -4.55573     0.11909     0.47804    56.64095
  largest force 165.9 meV/Å
point 15
DAV:  13    -0.535382878190E+03    0.77809E-06   -0.83906E-06  2600   0.234E-02
   1 F= -.53538288E+03 E0= -.53538288E+03  d E =-.245730E-26
  in kB      -4.39181    -5.06618    -5.55889     0.52195     0.76589    54.44485
  largest force 190.3 meV/Å
point 16
DAV:  13    -0.535389813643E+03    0.12863E-05   -0.59679E-06  2456   0.241E-02
   1 F= -.53538981E+03 E0= -.53538981E+03  d E =-.481992E-30
  in kB      -5.35506    -5.36909    -5.96892     0.61973     0.58599    52.23162
  largest force 189.3 meV/Å
point 17
DAV:  15    -0.535397233128E+03    0.15509E-06   -0.21558E-05  3672   0.193E-02
   1 F= -.53539723E+03 E0= -.53539723E+03  d E =-.550442E-38
  in kB      -5.38573    -5.70864    -6.05239     0.62892     0.39952    48.67381
  largest force 240.5 meV/Å
point 18
DAV:  12    -0.535396016473E+03   -0.23041E-06   -0.73878E-06  2608   0.218E-02
   1 F= -.53539602E+03 E0= -.53539602E+03  d E =-.329916E-33
  in kB      -1.75199    -1.60881    -1.03044    -0.90581     0.73270    49.78338
  largest force 389.7 meV/Å
point 19
DAV:  12    -0.535397233376E+03    0.84851E-06   -0.62516E-06  2472   0.154E-02
   1 F= -.53539723E+03 E0= -.53539723E+03  d E =-.439593E-37
  in kB      -5.38191    -5.69644    -6.04523     0.63118     0.40084    48.67906
  largest force 240.3 meV/Å
```

The last point's cell, positions and forces are:

```
  volume of cell :      646.77
      direct lattice vectors                 reciprocal lattice vectors
     4.968107428 -0.027837751  0.000992842     0.201218220 -0.010212009  0.042291087
     0.411780336  8.534709068  0.101648396     0.000658911  0.117251148 -0.009599426
    -3.143743001  1.267319060 15.263742183    -0.000017476 -0.000780166  0.065575910

 POSITION                                       TOTAL-FORCE (eV/Angst)
 -----------------------------------------------------------------------------------
      1.07031      2.50928      6.55275        -0.006470      0.020056     -0.029150
     -1.04919      4.70322      6.59507         0.009391      0.002948     -0.005923
      1.31175      7.59351      5.43633         0.021038     -0.021109     -0.036424
     -0.13532      3.63994      3.31989         0.024931     -0.106553      0.064447
     -0.33126      3.18050     14.54462         0.024662     -0.082721      0.017838
      4.50812      6.05906      1.33872         0.041369     -0.019721     -0.022693
      3.74542      2.27958      4.99102         0.076323     -0.004884     -0.201294
      1.80868      5.21938      4.67227        -0.005975      0.029513     -0.010791
      3.90970      0.29335      0.78581         0.065033      0.018996     -0.037015
      1.59165      0.71977      8.10341         0.027869     -0.014478     -0.011562
      3.49984      7.12913      4.23105        -0.066182     -0.017187     -0.014734
     -0.10140      1.06778      3.12014        -0.160617      0.167291      0.062920
      1.46366      6.94829      2.94419        -0.003623      0.006410      0.035815
      2.74741      2.38679      2.63849         0.066992     -0.007098      0.114611
      1.85772      5.10352      8.10378         0.013484      0.005651     -0.009409
      4.32538      3.87708      0.25055         0.017976      0.048752     -0.006981
      1.93012      7.07716     14.11653         0.018332     -0.058494      0.116882
      1.05067      1.32514     13.63564        -0.031037      0.031999      0.047488
      2.40603      3.94846     13.00296        -0.030997      0.023333     -0.005252
      0.00895      7.98607      9.95171        -0.016482     -0.005578      0.004986
      3.30337      6.98032      7.31343        -0.007650     -0.036737      0.012291
      2.33115      3.30038     10.51788        -0.040293     -0.016956     -0.020459
      1.14851      6.02193     11.08080         0.004236      0.042681     -0.024319
     -1.58622      1.77768     12.05687         0.018302      0.014164     -0.001914
     -0.73337      5.42698      8.94007        -0.004167     -0.002768      0.015938
      1.64953      4.81070      0.48653        -0.107922      0.013292     -0.028680
     -0.48673      3.96871     11.58277        -0.027641     -0.025412     -0.013688
      0.11174      2.62182      8.94776        -0.010732      0.036109      0.037748
      1.95954      8.34090     11.42822        -0.011975      0.034820      0.012424
     -0.30029      7.51346     12.41644        -0.035932      0.012348      0.043315
     -0.87079      9.42178     14.83471        -0.025415     -0.020725      0.010415
     -0.72748      0.89910      7.42797        -0.007336     -0.049157      0.005984
      3.29688      5.50773      7.74013        -0.011502      0.011044     -0.011562
      0.49214      1.74123      7.76561         0.004266     -0.015729      0.002978
      1.99114      6.72787      4.38362         0.044474     -0.004151      0.010867
      4.01140      2.26907      3.46022        -0.005022     -0.050589     -0.024824
      0.02289      1.69318     14.68823         0.045645      0.063692     -0.022017
      5.16809      5.16644      0.24850         0.055979      0.026279     -0.080255
     -1.84446      3.28260     11.84537         0.042265      0.011862      0.028849
      0.68619      7.49186     11.22468         0.063411     -0.046676     -0.049191
      0.71734      7.25213      7.85157        -0.010787      0.034238      0.008065
      2.66905      0.48950      5.95603         0.015572      0.021088     -0.028502
      2.84792      4.63329      2.26502        -0.016705     -0.011872     -0.004524
     -2.52199      3.24145     15.24536        -0.007527     -0.003607      0.036147
      0.30976      5.23854     13.32832         0.004706     -0.007982      0.041052
     -1.92002      1.10894      9.78209        -0.000756     -0.001592      0.005054
      0.24962      3.90877      5.37144        -0.031729     -0.012205      0.003922
      4.64691      7.74618      2.53802        -0.059079     -0.016500     -0.000526
     -1.95311      8.66120     13.19741        -0.001110     -0.016737     -0.030362
      0.70744      4.38932      9.90404         0.038409      0.000651     -0.007988
 -----------------------------------------------------------------------------------
    total drift:                               -0.002185      0.003374      0.000317
```

The levels, in eV, are:

```
on the mesh  k = 0.0000 0.0000 0.0000  highest filled 3.0241  lowest empty 7.8939
on the mesh  k = 0.5000 0.0000 0.0000  highest filled 2.9400  lowest empty 7.8734
```

The gap is 7.8734 − 3.0241 = 4.8493 eV.

The table follows the longest of each kind of bond that the unstrained crystal has, which are the contacts within 1.2 times an atom's nearest distance and under 1 Å longer than the sum of the covalent radii, or else under 1.1 times that sum, counting only a cation's distances to anions. Together, the steps are:

| strain (%) | stress (GPa) | energy (meV/atom) | volume (Å³/atom) | space group | gap on the mesh (eV) | longest Ca–O (Å) | longest P–O (Å) | longest Sc–O (Å) |
| --- | --- | --- | --- | --- | --- | --- | --- | --- |
| 0.00 | -0.004 | 0.00 | 12.630 | P1 | 5.003 | 2.772 | 1.569 | 2.423 |
| 5.31 | 2.684 | 5.75 | 12.568 | P1 | 4.984 | 2.828 | 1.567 | 2.635 |
| 10.67 | 4.451 | 21.22 | 12.611 | P1 | 4.989 | 2.992 | 1.570 | 3.028 |
| 16.16 | 5.271 | 40.65 | 12.704 | P1 | 4.928 | 3.328 | 1.570 | 3.525 |
| 21.62 | 4.868 | 64.18 | 12.935 | P1 | 4.849 | 3.570 | 1.580 | 4.003 |

At step 4 the atoms were still moving when the relaxation stopped, with a force of 240 meV/Å, so that row is no relaxed state. In the relaxed steps the other five stresses stay within 0.018 GPa of the unstrained cell's. The first step's rise in stress over its strain is 50.6 GPa, where the elastic tensor, calculated separately, gives 53.0 for a very small one. The work of a step is the mean of stress times volume at its two ends, times its logarithmic strain, summed over the components. Up to step 3 that comes to 41.1 meV per atom, against a rise in energy of 40.6.

The stress was at its highest in the last relaxed step, and the next step did not settle, so that stress, 5.27 GPa at a strain of 16.2%, is only a lower bound on this path's strength. By the last relaxed step a new bond has formed, Ca–O, from 2.94 Å at rest to 2.43, so the structure is rearranging and not only stretching. A contact that was no bond at rest counts as a new one once it comes from beyond 1.25 to within 1.15 times its atom's nearest distance at rest, or from beyond 1.5 to within 1.2, if it is then under 1 Å longer than the sum of the covalent radii.

### All the loads

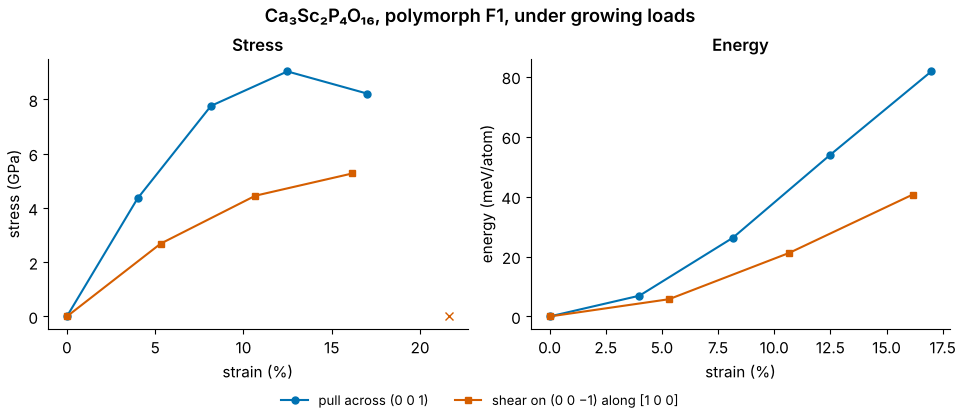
The stress (left) and the energy (right) of polymorph F1 along each load, with the other strains and the atoms relaxed at every step. A curve's peak, which lies near its highest point, is its ideal strength. A curve that ends without a peak gives only a lower bound on its strength. A cross at zero stress marks the strain of a further step, which isn't drawn since its atoms didn't settle.

In the pull across (0 0 1), step 4 stopped short of the limits, with a force of 31 meV/Å. In the shear on (0 0 −1) along [1 0 0], the atoms were still moving when the last step stopped, with a force of 240 meV/Å. By then one Ca–O contact had come from 2.94 Å at rest to a bond's 2.36, so the structure may have been changing into another. These strengths are for a perfect crystal at 0 K, with its symmetry kept, and along these loads alone. The weakest direction may be another, and vibrations and flaws would lower them all. Their ranges come from the steps' size alone, and leave out the k-mesh and the functional's error.
